# Simulated properties of CsRbTlCoCl6, polymorph S1484

The nominal charges in CsRbTlCoCl6 are Cs +1, Rb +1, Tl +1, Co +3 and Cl -1. A structure search gave the polymorphs and their orderings their names. “The learned potential” is the interatomic potential of that search. These logs supplement a report on the compound, whose other calculations supply the inputs that aren't derived here.

S1484, an ordered state, as relaxed in r²SCAN+rVV10 with no U, in fractional coordinates:
P1; a 7.219, b 9.426, c 9.848, α 87.2, β 68.5, γ 90.0
Cs 0.794 0.666 0.835
Cs 0.476 0.505 0.471
Rb 0.360 0.063 0.704
Rb 0.158 0.339 0.105
Tl 0.982 0.004 0.460
Tl 0.592 0.948 0.238
Co 0.787 0.256 0.849
Co 0.168 0.744 0.087
Cl 0.255 0.190 0.412
Cl 0.290 0.742 0.843
Cl 0.667 0.254 0.092
Cl 0.706 0.821 0.510
Cl 0.873 0.630 0.166
Cl 0.829 0.032 0.766
Cl 0.086 0.364 0.777
Cl 0.134 0.975 0.155
Cl 0.207 0.820 0.510
Cl 0.559 0.363 0.778
Cl 0.384 0.629 0.166
Cl 0.756 0.190 0.412
Cs has 8 or 9 Cl at 3.46–3.71 Å; Rb has 9 Cl at 3.22–3.71 Å; Tl has 6 or 9 Cl at 2.53–3.70 Å; Co has 4 Cl at 2.23–2.30 Å.
By those neighbours, the Cs polyhedra share corners and edges with one another and form sheets; the Rb polyhedra share corners and edges with one another and form sheets; the Tl polyhedra share corners and faces with one another and form chains; no two Co share an anion. All the bonds between cations and anions together form a three-dimensional network.

A calculation below may use another cell or other axes, or relax the structure again.

## Thermal expansion and heat capacity of polymorph S1484

The phonons here are calculated in the learned interatomic potential that was used for the structure search.

A harmonic crystal doesn't expand. A real one does because its frequencies change with strain, so that straining it can lower the phonons' free energy at the cost of some elastic energy. Two routes are taken. The first expands to first order about the static structure, which gives every direction. The second finds the least of the free energy over several volumes, which also gives the bulk modulus against temperature, but it keeps the static shape of the cell at each volume. Neither includes the change of frequency that the phonons' own amplitudes bring.

### Polymorph S1484

The structure (Cm, 20 atoms) was taken from DFT and relaxed again in the learned potential, since phonons need a structure at rest in the forces that are used. Its volume went from 31.135 to 31.161 Å³ per atom, a change of 0.1%, and the furthest that an atom moved within the cell was 0.107 Å. The conventional cell is then a = 18.523, b = 7.191 and c = 9.377 Å, with α = 90.0°, β = 93.7° and γ = 90.0°.

The force constants come from moving each of the 20 atoms of the primitive cell by ±0.02 Å along three axes, in a supercell of 200 atoms whose shortest repeat is 18.8 Å. On a mesh of 12×8×8 wave vectors, which avoids Γ, the frequencies reach 10.63 THz and average 3.69 THz. As interpolated, the lowest is imaginary, at 0.12i THz, and the 0.04% of the modes that are imaginary or under 0.1 THz are left out of every sum.

The softest interpolated modes were calculated again in supercells that hold their wave vectors, which are given in the conventional cell's reciprocal axes.

| q | Atoms in the supercell | Lowest mode as interpolated (THz) | Calculated directly (THz) |
| --- | --- | --- | --- |
| (−1/4, −1/12, −1/12) | 240 | 0.14i | 0.22 |
| (1/4, 0, 1/8) | 160 | 0.13i | 0.23 |

The mesh's modes are spread as follows, per atom of the crystal. Each mode is divided among the elements by their shares of its kinetic energy.

| Frequency (THz) | All | Cl | Co | Rb | Cs | Tl |
| --- | --- | --- | --- | --- | --- | --- |
| 0.00 to 0.35 | 0.0168 | 0.0058 | 0.0011 | 0.0025 | 0.0028 | 0.0047 |
| 0.35 to 0.71 | 0.1288 | 0.0341 | 0.0039 | 0.0124 | 0.0154 | 0.0631 |
| 0.71 to 1.06 | 0.1833 | 0.0470 | 0.0077 | 0.0223 | 0.0380 | 0.0683 |
| 1.06 to 1.42 | 0.3035 | 0.0863 | 0.0139 | 0.0585 | 0.0922 | 0.0526 |
| 1.42 to 1.77 | 0.2729 | 0.1129 | 0.0165 | 0.0636 | 0.0552 | 0.0247 |
| 1.77 to 2.13 | 0.2813 | 0.1250 | 0.0231 | 0.0653 | 0.0467 | 0.0213 |
| 2.13 to 2.48 | 0.1523 | 0.0757 | 0.0211 | 0.0215 | 0.0232 | 0.0109 |
| 2.48 to 2.83 | 0.1888 | 0.1264 | 0.0176 | 0.0257 | 0.0132 | 0.0059 |
| 2.83 to 3.19 | 0.1725 | 0.1436 | 0.0096 | 0.0057 | 0.0052 | 0.0084 |
| 3.19 to 3.54 | 0.1678 | 0.1371 | 0.0082 | 0.0117 | 0.0030 | 0.0079 |
| 3.54 to 3.90 | 0.2016 | 0.1649 | 0.0236 | 0.0037 | 0.0025 | 0.0068 |
| 3.90 to 4.25 | 0.0944 | 0.0770 | 0.0103 | 0.0023 | 0.0011 | 0.0038 |
| 4.25 to 4.61 | 0.1434 | 0.1246 | 0.0130 | 0.0035 | 0.0009 | 0.0013 |
| 4.61 to 4.96 | 0.0888 | 0.0755 | 0.0102 | 0.0008 | 0.0002 | 0.0021 |
| 4.96 to 5.32 | 0.0116 | 0.0110 | 0.0004 | 0.0000 | 0.0000 | 0.0002 |
| 5.32 to 5.67 | 0.0167 | 0.0165 | 0.0000 | 0.0001 | 0.0000 | 0.0001 |
| 5.67 to 6.02 | 0.0125 | 0.0123 | 0.0001 | 0.0001 | 0.0000 | 0.0001 |
| 6.02 to 6.38 | 0.0125 | 0.0122 | 0.0001 | 0.0001 | 0.0000 | 0.0001 |
| 7.80 to 8.15 | 0.0704 | 0.0601 | 0.0061 | 0.0000 | 0.0000 | 0.0042 |
| 8.15 to 8.50 | 0.1133 | 0.0965 | 0.0050 | 0.0001 | 0.0000 | 0.0116 |
| 8.50 to 8.86 | 0.0569 | 0.0539 | 0.0015 | 0.0000 | 0.0000 | 0.0014 |
| 8.86 to 9.21 | 0.0094 | 0.0091 | 0.0002 | 0.0000 | 0.0000 | 0.0000 |
| 9.21 to 9.57 | 0.0865 | 0.0623 | 0.0240 | 0.0000 | 0.0000 | 0.0001 |
| 9.57 to 9.92 | 0.1128 | 0.0696 | 0.0429 | 0.0000 | 0.0000 | 0.0002 |
| 9.92 to 10.28 | 0.0635 | 0.0380 | 0.0254 | 0.0000 | 0.0000 | 0.0001 |
| 10.28 to 10.63 | 0.0372 | 0.0225 | 0.0146 | 0.0000 | 0.0000 | 0.0001 |

#### Heat capacity and entropy

With x = hν/kT, a mode adds k·x²eˣ/(eˣ − 1)² to the heat capacity, k[x/(eˣ − 1) − ln(1 − e⁻ˣ)] to the entropy, and hν/2 + kT ln(1 − e⁻ˣ) to the free energy. These are averaged over the mesh, and given per atom. The mean square frequency is 21.87 THz², which corresponds to a Debye temperature of (h/k)·√(5⟨ν²⟩/3) = 290 K.

| T (K) | Free energy (meV) | Energy (meV) | Entropy (k) | Cv (k) | Cv (J/(g K)) |
| --- | --- | --- | --- | --- | --- |
| 0 | 22.91 | 22.91 | 0.0000 | 0.0000 | 0.0000 |
| 30 | 22.33 | 23.98 | 0.6410 | 1.0010 | 0.1199 |
| 40 | 21.63 | 24.99 | 0.9754 | 1.3265 | 0.1588 |
| 50 | 20.65 | 26.25 | 1.2998 | 1.5801 | 0.1892 |
| 75 | 17.04 | 30.15 | 2.0288 | 2.0067 | 0.2403 |
| 100 | 11.99 | 34.78 | 2.6453 | 2.2735 | 0.2722 |
| 125 | 5.71 | 39.89 | 3.1732 | 2.4540 | 0.2938 |
| 150 | −1.64 | 45.32 | 3.6324 | 2.5797 | 0.3089 |
| 200 | −19.00 | 56.80 | 4.3981 | 2.7343 | 0.3274 |
| 250 | −39.33 | 68.78 | 5.0182 | 2.8192 | 0.3376 |
| 300 | −62.10 | 81.05 | 5.5370 | 2.8698 | 0.3436 |
| 350 | −86.94 | 93.49 | 5.9820 | 2.9021 | 0.3475 |
| 400 | −113.57 | 106.04 | 6.3710 | 2.9237 | 0.3501 |
| 450 | −141.78 | 118.67 | 6.7163 | 2.9389 | 0.3519 |
| 500 | −171.39 | 131.36 | 7.0266 | 2.9499 | 0.3532 |
| 600 | −234.34 | 156.85 | 7.5658 | 2.9646 | 0.3550 |
| 700 | −301.56 | 182.44 | 8.0235 | 2.9735 | 0.3560 |
| 800 | −372.45 | 208.09 | 8.4210 | 2.9794 | 0.3567 |
| 900 | −446.56 | 233.78 | 8.7722 | 2.9834 | 0.3572 |
| 1000 | −523.53 | 259.50 | 9.0867 | 2.9863 | 0.3576 |

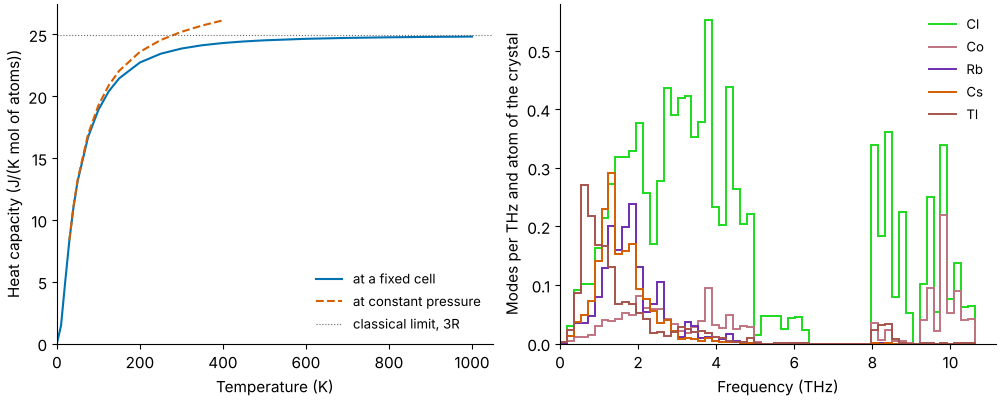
The lattice's heat capacity in S1484 (left), and the density of the phonons from which it comes, divided among the elements by their shares of each mode's kinetic energy (right). The curve at constant pressure ends before the strain from warming passes 1.7% in the mean or 3% in one direction.

#### Stiffness

The cell was strained by ±0.6% in each of the six Voigt directions, with shears as engineering strains, and its atoms were relaxed each time. x, y and z are the Cartesian axes in which the conventional cell's unit vectors are a = (0.000, −0.064, 0.998), b = (1.000, 0.000, 0.000), c = (0.000, 1.000, 0.000). Stresses are in GPa, and positive in tension.

| Strain | xx | yy | zz | yz | xz | xy | Energy (meV/atom) | Largest shift (Å) |
| --- | --- | --- | --- | --- | --- | --- | --- | --- |
| +xx | 0.193 | 0.060 | 0.060 | 0.011 | 0.000 | 0.000 | 0.114 | 0.012 |
| −xx | −0.206 | −0.063 | −0.062 | −0.012 | 0.000 | 0.000 | 0.119 | 0.012 |
| +yy | 0.059 | 0.170 | 0.054 | −0.005 | 0.000 | 0.000 | 0.100 | 0.014 |
| −yy | −0.064 | −0.181 | −0.054 | 0.005 | 0.000 | 0.000 | 0.104 | 0.014 |
| +zz | 0.060 | 0.055 | 0.087 | 0.017 | 0.000 | 0.000 | 0.051 | 0.035 |
| −zz | −0.062 | −0.055 | −0.081 | −0.019 | 0.000 | 0.000 | 0.045 | 0.036 |
| +yz | 0.011 | −0.004 | 0.022 | 0.026 | 0.000 | 0.000 | 0.015 | 0.010 |
| −yz | −0.012 | 0.006 | −0.017 | −0.029 | 0.000 | 0.000 | 0.017 | 0.010 |
| +xz | −0.001 | 0.000 | 0.000 | 0.000 | 0.038 | 0.003 | 0.022 | 0.033 |
| −xz | −0.001 | 0.000 | 0.000 | 0.000 | −0.037 | −0.002 | 0.022 | 0.040 |
| +xy | −0.001 | −0.001 | −0.001 | 0.000 | 0.003 | 0.038 | 0.022 | 0.010 |
| −xy | −0.001 | −0.001 | −0.001 | 0.000 | −0.003 | −0.038 | 0.022 | 0.010 |

Each column of the stiffness is the difference between two such stresses over 0.012. So C₁₁ = (0.193 − (−0.206))/0.012 = 33.3 GPa. Making the matrix symmetric and giving it the relaxed structure's symmetry changes no entry by more than 0.2 GPa.

| C (GPa) | xx | yy | zz | yz | xz | xy |
| --- | --- | --- | --- | --- | --- | --- |
| xx | 33.3 | 10.2 | 10.2 | 1.9 | 0.0 | 0.0 |
| yy | 10.2 | 29.2 | 9.1 | −0.8 | 0.0 | 0.0 |
| zz | 10.2 | 9.1 | 14.0 | 3.1 | 0.0 | 0.0 |
| yz | 1.9 | −0.8 | 3.1 | 4.6 | 0.0 | 0.0 |
| xz | 0.0 | 0.0 | 0.0 | 0.0 | 6.3 | 0.5 |
| xy | 0.0 | 0.0 | 0.0 | 0.0 | 0.5 | 6.4 |

Its least eigenvalue is 3.1 GPa, so it resists every strain. Its inverse is the compliance S, and one over the sum of S's upper left nine entries is the static bulk modulus under even pressure, 11.4 GPa.

#### Grüneisen parameters

The force constants were calculated again in each of the twelve strained cells. A mode with eigenvector e and angular frequency ω then has γᵢ = −⟨e|∂D/∂εᵢ|e⟩/(2ω²) = −∂ln ω/∂εᵢ, where D is the dynamical matrix, and its volume parameter is the mean of γ along x, y and z. The optical modes at Γ are these. Modes within 0.005 THz share their mean. No separate long-range electric term is added to the phonons, so the splitting of longitudinal from transverse optical modes is missing at Γ and rough near it.

| Mode | THz | Mostly | γ xx | γ yy | γ zz | γ volume |
| --- | --- | --- | --- | --- | --- | --- |
| 4 | 0.34 | Cl 63% | 59.30 | 17.34 | 5.80 | 27.48 |
| 5 | 0.74 | Tl 75% | 1.15 | 0.43 | 0.02 | 0.53 |
| 6 | 0.78 | Tl 71% | 7.04 | 2.59 | 0.13 | 3.25 |
| 7 | 1.00 | Cs 44% | 0.60 | 0.42 | 0.68 | 0.57 |
| 8 | 1.08 | Cl 68% | 2.55 | 1.20 | 1.93 | 1.89 |
| 9 | 1.12 | Cs 33% | 1.09 | −0.98 | 0.30 | 0.14 |
| 10 | 1.16 | Cl 39% | 1.49 | 2.23 | 1.53 | 1.75 |
| 11 | 1.25 | Tl 58% | 1.05 | 0.69 | 0.80 | 0.85 |
| 12 | 1.29 | Cs 50% | 2.58 | 1.32 | 0.83 | 1.58 |
| 13 | 1.37 | Cs 50% | 1.24 | 1.57 | 1.96 | 1.59 |
| 14 | 1.43 | Tl 42% | 0.75 | 0.01 | 1.21 | 0.66 |
| 15 | 1.45 | Cl 70% | 2.89 | 1.03 | 2.50 | 2.14 |
| 16 | 1.55 | Cl 70% | 1.26 | 0.84 | 1.59 | 1.23 |
| 17 | 1.62 | Cl 50% | 2.90 | 2.19 | 2.09 | 2.39 |
| 18 | 1.66 | Rb 43% | 1.82 | 1.80 | 2.45 | 2.02 |
| 19 | 1.79 | Rb 48% | 0.99 | 0.77 | 0.81 | 0.86 |
| 20 | 1.80 | Cl 70% | 3.08 | 1.75 | 2.15 | 2.33 |
| 21 | 1.86 | Cs 32% | 2.71 | 4.36 | 1.09 | 2.72 |
| 22 | 1.89 | Cl 76% | 2.26 | 2.38 | 2.34 | 2.33 |
| 23 | 1.96 | Rb 52% | 1.33 | 1.43 | 1.77 | 1.51 |
| 24 | 1.98 | Cl 62% | 5.01 | 2.64 | 2.36 | 3.34 |
| 25 | 2.04 | Cl 34% | 1.23 | 1.14 | 0.97 | 1.11 |
| 26 | 2.19 | Cl 61% | 1.19 | 2.96 | 2.10 | 2.08 |
| 27 | 2.38 | Cs 47% | 1.97 | 0.86 | 2.07 | 1.63 |
| 28 | 2.56 | Cl 74% | 0.57 | 1.36 | 0.88 | 0.94 |
| 29 | 2.66 | Rb 53% | 1.32 | 5.19 | 1.68 | 2.73 |
| 30 | 2.75 | Cl 87% | 0.49 | 2.15 | 1.18 | 1.27 |
| 31 | 2.83 | Cl 84% | 0.86 | 1.80 | 0.91 | 1.19 |
| 32 | 2.89 | Cl 57% | 1.31 | 3.44 | 1.08 | 1.94 |
| 33 | 3.04 | Cl 92% | 0.43 | 1.56 | 0.44 | 0.81 |
| 34 | 3.17 | Cl 89% | 0.61 | 1.58 | 1.64 | 1.28 |
| 35 | 3.17 | Cl 89% | 0.61 | 1.58 | 1.64 | 1.28 |
| 36 | 3.29 | Cl 81% | −0.17 | 0.38 | 1.08 | 0.43 |
| 37 | 3.42 | Cl 77% | 0.84 | 1.56 | 1.63 | 1.34 |
| 38 | 3.55 | Cl 86% | 0.18 | 0.98 | 1.66 | 0.94 |
| 39 | 3.61 | Cl 86% | 1.82 | 1.05 | 0.30 | 1.06 |
| 40 | 3.75 | Cl 77% | 0.56 | 0.56 | 1.42 | 0.85 |
| 41 | 3.80 | Cl 81% | 0.39 | 0.25 | 0.95 | 0.53 |
| 42 | 3.95 | Cl 81% | 1.77 | 0.57 | 0.26 | 0.87 |
| 43 | 3.96 | Cl 78% | 1.58 | 0.32 | 0.43 | 0.78 |
| 44 | 4.23 | Cl 77% | 0.47 | 1.19 | 0.69 | 0.78 |
| 45 | 4.38 | Cl 89% | 0.91 | 0.46 | 0.43 | 0.60 |
| 46 | 4.51 | Cl 90% | 0.22 | 0.52 | −0.05 | 0.23 |
| 47 | 4.75 | Cl 86% | −0.14 | 0.06 | −0.53 | −0.20 |
| 48 | 4.81 | Cl 85% | 0.22 | −0.05 | −0.46 | −0.10 |
| 49 | 5.28 | Cl 100% | 0.93 | 1.55 | 1.06 | 1.18 |
| 50 | 8.08 | Cl 85% | 0.67 | 1.27 | 0.40 | 0.78 |
| 51 | 8.14 | Cl 83% | 0.70 | 0.79 | 0.86 | 0.78 |
| 52 | 8.29 | Cl 83% | 1.17 | 0.60 | 0.55 | 0.77 |
| 53 | 8.51 | Cl 88% | 0.73 | 1.05 | 0.34 | 0.71 |
| 54 | 8.82 | Cl 97% | 0.56 | 0.76 | 0.13 | 0.48 |
| 55 | 9.48 | Cl 76% | 0.78 | 0.39 | 0.50 | 0.56 |
| 56 | 9.63 | Cl 75% | 0.94 | 0.44 | 0.62 | 0.67 |
| 57 | 9.81 | Cl 57% | 0.67 | 0.41 | 0.36 | 0.48 |
| 58 | 9.85 | Cl 62% | 1.07 | 0.15 | 0.18 | 0.47 |
| 59 | 9.95 | Cl 56% | 0.88 | 0.41 | 0.43 | 0.57 |
| 60 | 10.02 | Cl 61% | 0.81 | 0.29 | 0.25 | 0.45 |

Over the whole mesh, with the branches numbered by frequency at each wave vector:

| Branch | Range (THz) | Mean γ | Its standard deviation | Heat capacity at 300 K (k) | Mostly |
| --- | --- | --- | --- | --- | --- |
| 1 | 0.12i to 0.62 | 5.26 | 8.95 | 0.976 | Tl 40% |
| 2 | 0.15 to 0.65 | 4.88 | 4.18 | 0.999 | Tl 50% |
| 3 | 0.24 to 0.83 | 3.51 | 3.14 | 0.999 | Tl 45% |
| 4 | 0.35 to 0.93 | 2.68 | 2.23 | 0.999 | Tl 54% |
| 5 | 0.64 to 1.00 | 2.04 | 0.79 | 0.998 | Tl 38% |
| 6 | 0.78 to 1.07 | 2.01 | 0.50 | 0.998 | Tl 32% |
| 7 | 0.91 to 1.14 | 1.71 | 0.50 | 0.998 | Cl 29% |
| 8 | 1.01 to 1.21 | 1.57 | 0.44 | 0.997 | Cs 31% |
| 9 | 1.07 to 1.25 | 1.50 | 0.52 | 0.997 | Cs 30% |
| 10 | 1.12 to 1.32 | 1.65 | 0.47 | 0.997 | Cl 29% |
| 11 | 1.24 to 1.36 | 1.66 | 0.42 | 0.996 | Cs 31% |
| 12 | 1.28 to 1.42 | 1.76 | 0.41 | 0.996 | Cs 33% |
| 13 | 1.34 to 1.49 | 1.80 | 0.37 | 0.996 | Cl 36% |
| 14 | 1.37 to 1.57 | 1.85 | 0.25 | 0.995 | Cl 39% |
| 15 | 1.41 to 1.62 | 1.81 | 0.28 | 0.995 | Cl 43% |
| 16 | 1.51 to 1.67 | 1.92 | 0.25 | 0.994 | Cl 44% |
| 17 | 1.55 to 1.76 | 1.97 | 0.32 | 0.994 | Cl 42% |
| 18 | 1.61 to 1.82 | 1.94 | 0.32 | 0.994 | Cl 38% |
| 19 | 1.71 to 1.90 | 1.93 | 0.31 | 0.993 | Cl 40% |
| 20 | 1.75 to 1.95 | 1.79 | 0.24 | 0.993 | Cl 42% |
| 21 | 1.79 to 2.03 | 1.80 | 0.31 | 0.992 | Cl 34% |
| 22 | 1.90 to 2.07 | 1.73 | 0.31 | 0.992 | Cl 43% |
| 23 | 1.93 to 2.17 | 1.99 | 0.41 | 0.991 | Cl 54% |
| 24 | 1.97 to 2.23 | 2.18 | 0.49 | 0.991 | Cl 57% |
| 25 | 2.04 to 2.32 | 1.86 | 0.47 | 0.990 | Cl 51% |
| 26 | 2.17 to 2.58 | 1.84 | 0.29 | 0.988 | Cl 58% |
| 27 | 2.26 to 2.64 | 1.86 | 0.34 | 0.987 | Cl 45% |
| 28 | 2.41 to 2.69 | 1.86 | 0.33 | 0.986 | Cl 55% |
| 29 | 2.45 to 2.74 | 1.93 | 0.29 | 0.985 | Cl 56% |
| 30 | 2.65 to 2.81 | 1.53 | 0.23 | 0.984 | Cl 80% |
| 31 | 2.76 to 2.92 | 1.54 | 0.31 | 0.983 | Cl 77% |
| 32 | 2.84 to 2.98 | 1.08 | 0.23 | 0.982 | Cl 81% |
| 33 | 2.97 to 3.13 | 0.97 | 0.21 | 0.981 | Cl 85% |
| 34 | 3.09 to 3.19 | 0.89 | 0.32 | 0.979 | Cl 87% |
| 35 | 3.18 to 3.31 | 1.05 | 0.23 | 0.978 | Cl 85% |
| 36 | 3.29 to 3.41 | 1.04 | 0.30 | 0.977 | Cl 80% |
| 37 | 3.34 to 3.51 | 0.95 | 0.26 | 0.975 | Cl 80% |
| 38 | 3.43 to 3.64 | 1.06 | 0.26 | 0.974 | Cl 85% |
| 39 | 3.60 to 3.75 | 0.84 | 0.15 | 0.972 | Cl 82% |
| 40 | 3.70 to 3.85 | 0.91 | 0.12 | 0.970 | Cl 79% |
| 41 | 3.75 to 3.91 | 0.88 | 0.16 | 0.969 | Cl 81% |
| 42 | 3.82 to 4.05 | 0.75 | 0.19 | 0.968 | Cl 83% |
| 43 | 3.93 to 4.21 | 0.62 | 0.07 | 0.965 | Cl 81% |
| 44 | 4.17 to 4.46 | 0.63 | 0.09 | 0.962 | Cl 82% |
| 45 | 4.28 to 4.54 | 0.56 | 0.07 | 0.960 | Cl 90% |
| 46 | 4.35 to 4.59 | 0.44 | 0.08 | 0.959 | Cl 88% |
| 47 | 4.58 to 4.78 | −0.03 | 0.11 | 0.955 | Cl 85% |
| 48 | 4.78 to 5.03 | −0.40 | 0.12 | 0.951 | Cl 85% |
| 49 | 5.27 to 6.29 | 1.10 | 0.03 | 0.933 | Cl 99% |
| 50 | 7.98 to 8.14 | 0.81 | 0.03 | 0.873 | Cl 86% |
| 51 | 8.05 to 8.28 | 0.80 | 0.03 | 0.869 | Cl 83% |
| 52 | 8.26 to 8.49 | 0.71 | 0.08 | 0.863 | Cl 85% |
| 53 | 8.45 to 8.55 | 0.68 | 0.05 | 0.859 | Cl 87% |
| 54 | 8.74 to 8.93 | 0.51 | 0.02 | 0.850 | Cl 98% |
| 55 | 9.27 to 9.52 | 0.57 | 0.01 | 0.831 | Cl 73% |
| 56 | 9.39 to 9.71 | 0.58 | 0.05 | 0.828 | Cl 71% |
| 57 | 9.76 to 9.84 | 0.37 | 0.05 | 0.818 | Cl 59% |
| 58 | 9.82 to 9.93 | 0.49 | 0.02 | 0.816 | Cl 61% |
| 59 | 9.96 to 10.30 | 0.53 | 0.02 | 0.807 | Cl 59% |
| 60 | 10.01 to 10.63 | 0.57 | 0.06 | 0.799 | Cl 60% |

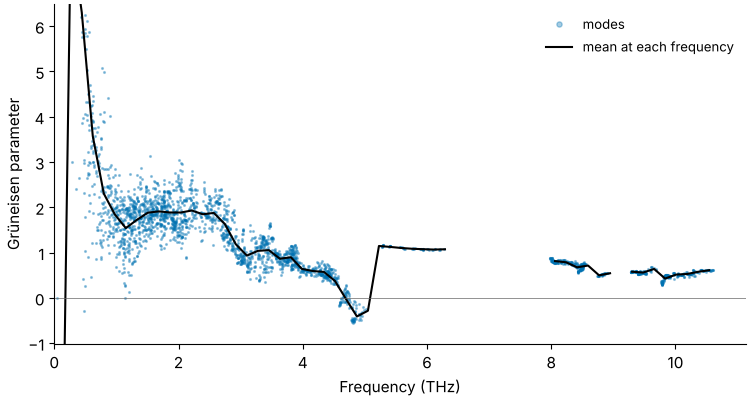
The volume Grüneisen parameters of 2,500 modes of S1484 picked at random from the mesh, of which 22 lie outside the plot. A positive one softens as the crystal swells. Modes with a negative one hold 3.0% of the heat capacity at 300 K.

#### Expansion to first order

Warming at a fixed cell builds up a thermal pressure, positive in compression, whose slope with temperature is Σ c·γᵢ/V over the modes, where c is a mode's heat capacity. Letting the cell yield turns that into α = S·Σ c·γ/V. At 300 K, Cv = 2.8698 k per atom and V = 31.161 Å³ per atom, so Cv/V = 1.2715 MPa/K.

| Direction | γ, weighted by heat capacity | Thermal pressure's slope (MPa/K) | α (10⁻⁶/K) |
| --- | --- | --- | --- |
| xx | 1.926 | 2.448 | 51.59 |
| yy | 1.327 | 1.687 | 20.30 |
| zz | 1.112 | 1.414 | 58.70 |
| yz | 0.067 | 0.085 | −39.05 |
| xz | −0.004 | −0.005 | −0.93 |
| xy | 0.005 | 0.006 | 1.04 |

The first three add up to a volume coefficient of 130.6×10⁻⁶/K, and the shears are engineering strains. The tensor's principal values are 12.1, 51.6, 66.9×10⁻⁶/K. Zero-point motion alone swells the static cell by 0.79% in volume. The heat capacity at constant pressure adds T·V·α·C·α, which is 0.1627 k per atom at 300 K.

| T (K) | γ = αBV/Cv | α along a (10⁻⁶/K) | along b | along c | α volume | Volume over the static one (%) | Cp (J/(K mol of atoms)) |
| --- | --- | --- | --- | --- | --- | --- | --- |
| 30 | 1.637 | 22.29 | 36.49 | 5.55 | 63.48 | 0.871 | 8.363 |
| 40 | 1.555 | 32.32 | 40.27 | 8.58 | 79.89 | 0.943 | 11.105 |
| 50 | 1.491 | 39.42 | 42.55 | 10.87 | 91.27 | 1.029 | 13.257 |
| 75 | 1.383 | 49.39 | 45.68 | 14.43 | 107.54 | 1.280 | 16.920 |
| 100 | 1.315 | 54.08 | 47.47 | 16.44 | 115.85 | 1.560 | 19.262 |
| 125 | 1.270 | 56.62 | 48.69 | 17.69 | 120.77 | 1.856 | 20.888 |
| 150 | 1.240 | 58.13 | 49.55 | 18.52 | 123.93 | 2.162 | 22.060 |
| 200 | 1.204 | 59.77 | 50.62 | 19.48 | 127.57 | 2.792 | 23.595 |
| 250 | 1.185 | 60.58 | 51.23 | 19.99 | 129.48 | 3.435 | 24.549 |
| 300 | 1.174 | 61.04 | 51.59 | 20.29 | 130.59 | 4.086 | 25.214 |
| 350 | 1.168 | 61.32 | 51.82 | 20.48 | 131.28 | 4.740 | 25.724 |
| 400 | 1.163 | 61.51 | 51.97 | 20.60 | 131.75 | 5.398 | 26.144 |

Under 30 K the mesh is too coarse for the few modes that count. By 450 K the strain from warming has passed 1.7% in the mean or 3% in one direction, and a theory of first order gives no value.

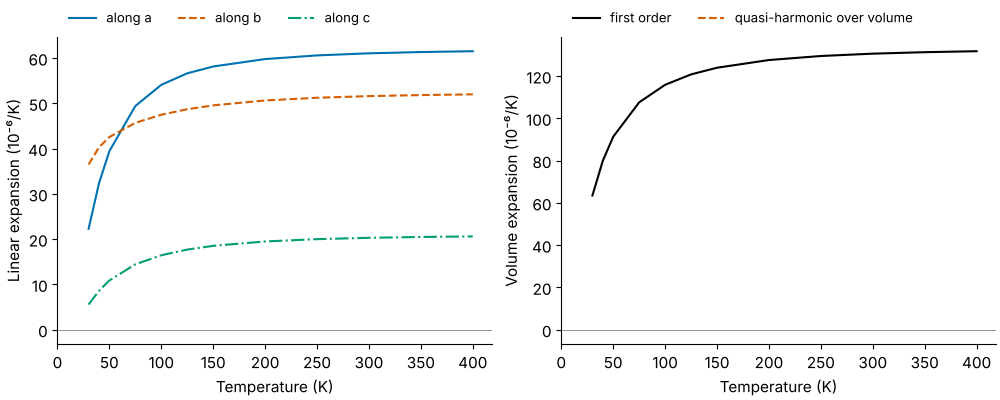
The coefficients of thermal expansion of S1484, along the conventional cell's axes to first order (left) and of its volume (right). The first-order curves end before the strain from warming passes 1.7% in the mean or 3% in one direction. The quasi-harmonic curve ends where its least free energy leaves the volumes in the fit, or at 1,000 K.

#### The quasi-harmonic approximation over volume

At each of these volumes the cell's shape and the atoms were relaxed in the static potential, and the phonons were calculated again. Energies are in meV per atom, the static one being measured from the static minimum.

| Change (%) | Volume (Å³/atom) | Static energy | Static pressure (GPa) | Lowest mode (THz) | Mean (THz) | Phonons' free energy at 0 K | 300 K | 600 K | 900 K | In the fit |
| --- | --- | --- | --- | --- | --- | --- | --- | --- | --- | --- |
| −3.5 | 30.071 | 1.50 | 0.467 | 0.10i | 3.797 | 23.56 | −59.02 | −228.31 | −437.57 | yes |
| −2.0 | 30.538 | 0.46 | 0.250 | 0.11i | 3.756 | 23.30 | −60.05 | −230.33 | −440.58 | yes |
| −1.0 | 30.850 | 0.11 | 0.117 | 0.11i | 3.726 | 23.11 | −60.96 | −232.11 | −443.24 | yes |
| 0.0 | 31.161 | 0.00 | 0.000 | 0.12i | 3.694 | 22.91 | −62.10 | −234.34 | −446.56 | yes |
| 1.0 | 31.473 | 0.12 | −0.119 | 0.12i | 3.666 | 22.74 | −62.94 | −236.00 | −449.04 | yes |
| 2.0 | 31.785 | 0.46 | −0.232 | 0.15i | 3.637 | 22.56 | −63.79 | −237.58 | −451.34 | no |
| 3.5 | 32.252 | 1.37 | −0.391 | 0.30i | 3.591 | 22.28 | −64.79 | −239.27 | −453.62 | no |
| 5.0 | 32.720 | 2.72 | −0.536 | 0.14i | 3.555 | 22.05 | −66.63 | −243.25 | −459.88 | no |
| 7.0 | 33.343 | 5.16 | −0.715 | 0.17i | 3.502 | 21.73 | −68.40 | −246.70 | −465.00 | no |
| 9.5 | 34.122 | 9.13 | −0.911 | 0.20i | 3.444 | 21.36 | −70.38 | −250.62 | −470.88 | no |

Modes that are imaginary or under 0.1 THz are left out of the sums, and take their entropy with them. So the fit uses the longest run of volumes round the static one in which a real lowest mode keeps a third of its frequency, the share that is left out changes by under 0.05%, the cell relaxed, and the results lie on smooth curves.

The static energy is fitted by a third-order Birch–Murnaghan curve, which gives the calculated pressures within 0.01 GPa, and the phonons' free energy by a parabola, which misses it at 300 K by at most 0.143 meV per atom. Their sum F is least at the equilibrium volume. There B = V·∂²F/∂V², α = (∂s/∂V)/B with s the entropy, and Cp = Cv + T·V·B·α².

| T (K) | Volume (Å³/atom) | B (GPa) | α volume (10⁻⁶/K) | The same to first order | Cp (J/(K mol of atoms)) |
| --- | --- | --- | --- | --- | --- |
| 0 | 31.4201 | 10.8 | 0.0 | 0.0 | 0.000 |

By 40 K the least free energy has left the volumes in the fit, and no value is given.

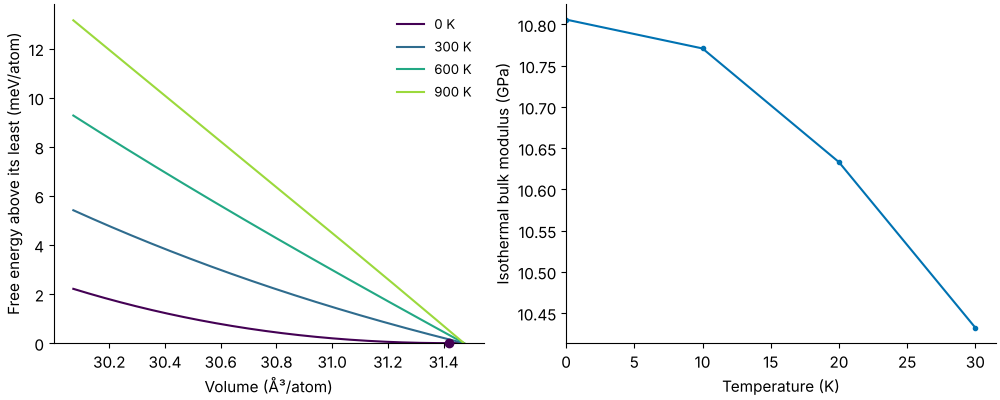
The fitted quasi-harmonic free energy of S1484 against volume, each curve measured from its own lowest value, with a dot on each minimum that lies inside the range (left). The bulk modulus is the curvature at the minimum (right).

#### Error bars

The first-order calculation was repeated with a supercell of 100 atoms, a mesh of 8×6×6 and strains of ±1.0%. Its lowest mode is 0.28i THz. At 300 K the two runs give the following.

| Run | α along a (10⁻⁶/K) | along b | along c | α volume | γ = αBV/Cv | Static B (GPa) | Cp (J/(K mol of atoms)) | Entropy (J/(K mol of atoms)) |
| --- | --- | --- | --- | --- | --- | --- | --- | --- |
| Main | 61.04 | 51.59 | 20.29 | 130.59 | 1.17 | 11.44 | 25.21 | 46.04 |
| Repeated | 72.13 | 64.34 | 24.41 | 153.59 | 1.44 | 11.86 | 25.82 | 45.97 |

| Value | Source | Arithmetic | Change |
| --- | --- | --- | --- |
| Volume expansion, first order (10⁻⁶/K) | supercell, mesh and strain | 153.59 − 130.59 | 23.00 |
| Grüneisen parameter, αBV/Cv | supercell, mesh and strain | 1.44 − 1.17 | 0.27 |
| Cp (J/(K mol of atoms)) | supercell, mesh and strain | 25.82 − 25.21 | 0.61 |
| Cp (J/(K mol of atoms)) | the expansion's bar | 2 × 23.00/130.59 × 1.35, which is Cp − Cv | 0.48 |
| Vibrational entropy (J/(K mol of atoms)) | supercell, mesh and strain | 45.97 − 46.04 | −0.07 |
| Static bulk modulus (GPa) | supercell, mesh and strain | 11.86 − 11.44 | 0.42 |

A value's bar is the root of the sum of the squares of its changes, and at least one in the last place that is printed.

### The polymorph's values

| At 300 K | Value | Error bar | The bar covers |
| --- | --- | --- | --- |
| Volume expansion, first order (10⁻⁶/K) | 130.6 | ±23.0 | supercell, mesh and strain |
| Grüneisen parameter, αBV/Cv | 1.17 | ±0.27 | supercell, mesh and strain |
| Cp (J/(K mol of atoms)) | 25.21 | ±0.78 | supercell, mesh and strain; the expansion's bar |
| Vibrational entropy (J/(K mol of atoms)) | 46.04 | ±0.07 | supercell, mesh and strain |
| Static bulk modulus (GPa) | 11.4 | ±0.4 | supercell, mesh and strain |
| Cp (J/(g K)) | 0.363 | ±0.011 | supercell, mesh and strain; the expansion's bar |
| Debye temperature of the hot limit, from the mean square frequency (K) | 290 | not calculated | nothing |

The linear expansion of S1484 at 300 K, to first order and in 10⁻⁶/K, is:

| Run | Along a | Along b | Along c | Least principal value | Middle | Greatest |
| --- | --- | --- | --- | --- | --- | --- |
| Main | 61.0 | 51.6 | 20.3 | 12.1 | 51.6 | 66.9 |
| Repeated with other settings | 72.1 | 64.3 | 24.4 | −17.4 | 64.2 | 106.7 |

As a test, six supercells were drawn from the harmonic phonons' own distribution of displacements, with zero-point motion. This is the rms force that the harmonic constants miss in them, as a share of the whole, at the first of 100, 300 and 600 K where it passes 40%. A large share need not shift an element's mean frequency much.

| T (K) | All atoms of S1484 | Cl | Co | Rb | Cs | Tl |
| --- | --- | --- | --- | --- | --- | --- |
| 100 | 40% | 41% | 24% | 76% | 34% | 32% |
| 300 | 84% | 83% | 37% | 97% | 61% | 48% |

No bar covers anharmonicity beyond the quasi-harmonic level or the functional's error. The two runs' linear values differ by over half of their range, so the anisotropy isn't resolved. For S1484 the route over volume gave too little to compare with, so the expansion's bar lacks the two theories' difference, which may be its largest part. As relaxed in the potential, S1484 has only the symmetry P1 within the tolerance used, so tensors' entries that DFT's Cm forbids, and small differences between its equal sites, shouldn't be trusted. With the force constants interpolated between the supercell's own wave vectors, S1484 has imaginary modes down to 0.14i THz, which are left out of any sum that meets them. At q = (−1/4, −1/12, −1/12) in the conventional cell's reciprocal axes, interpolation gives 0.14i THz, and a supercell that holds that wave vector gives 0.22 THz. So that mode is an artefact of the interpolation. The potential has no spins, so magnetic order, its heat capacity and its coupling to the lattice are left out. In S1484 84% of the rms force at 300 K isn't harmonic, so its values at that temperature and above are rough. For Rb in S1484 76% of the rms force isn't harmonic at 100 K, so that element's motion is rough from there. No separate long-range electric term is added to the phonons, so the splitting of longitudinal from transverse optical modes is missing at Γ and rough near it. Values above room temperature assume that the phase survives.



## Inelastic neutron scattering of polymorph S1484

The phonons here are calculated in the learned interatomic potential that was used for the structure search.

A neutron that creates a phonon loses that phonon's energy, so the scattering at each momentum transfer Q maps the spectrum. For one mode of angular frequency ω and eigenvector e, the strength is |Σ b·exp(−Q·U·Q/2)·(Q·e)/√m|²·(n + 1)·ħ/(2ω). Σ runs over the primitive cell's N atoms, b is the natural element's coherent scattering length in pymatgen's table, U the atom's mean square displacement, m its mass and n the mode's occupation. The dynamical matrix is taken at Q with the atoms' positions in its phases, so e already holds the phase factor through which the atoms interfere. S(Q, E) is the sum of the strengths in an energy bin, averaged over the directions of Q, and divided by N and by the bin's width. Modes under 0.1 THz are left out.

### Polymorph S1484

The phonons are the learned potential's, from a supercell of 200 atoms. In each of 40 shells of Q, 0.25 1/Å thick, 100 vectors were drawn at random. The table gives S(Q, E) in thousandths of fm² per meV and atom, averaged over ranges of Q in 1/Å. Empty rows are skipped. Below the optical modes the scattering comes from few of the vectors, and is the least sure. Warming fills the low modes, but its thermal factor also weakens every one-phonon line, so the warm spectrum can lie under the cold one at high energies.

| Energy (meV) | 20 K, Q 0 to 2 | 20 K, Q 2 to 4 | 20 K, Q 4 to 6 | 20 K, Q 6 to 8 | 20 K, Q 8 to 10 | 300 K, Q 2 to 10 |
| --- | --- | --- | --- | --- | --- | --- |
| 0.0 to 1.1 | 7.1 | 153.0 | 349.4 | 663.3 | 675.4 | 1056.8 |
| 1.1 to 2.3 | 29.0 | 349.6 | 840.4 | 1394.2 | 1744.6 | 1705.1 |
| 2.3 to 3.4 | 27.0 | 289.3 | 661.3 | 1030.7 | 1475.0 | 1074.8 |
| 3.4 to 4.6 | 23.5 | 239.3 | 526.6 | 929.5 | 1242.9 | 800.2 |
| 4.6 to 5.7 | 30.2 | 282.8 | 646.3 | 1069.5 | 1414.7 | 796.4 |
| 5.7 to 6.9 | 30.6 | 232.9 | 592.7 | 959.9 | 1220.6 | 604.7 |
| 6.9 to 8.0 | 31.6 | 218.1 | 515.9 | 815.8 | 1159.8 | 483.4 |
| 8.0 to 9.1 | 22.5 | 173.0 | 403.2 | 706.8 | 938.5 | 355.2 |
| 9.1 to 10.3 | 13.1 | 94.2 | 235.6 | 367.2 | 497.5 | 176.5 |
| 10.3 to 11.4 | 17.3 | 126.9 | 307.3 | 519.0 | 661.9 | 202.7 |
| 11.4 to 12.6 | 19.9 | 136.4 | 321.0 | 531.8 | 773.6 | 210.5 |
| 12.6 to 13.7 | 17.5 | 120.3 | 300.8 | 499.7 | 668.4 | 180.4 |
| 13.7 to 14.9 | 16.2 | 101.6 | 245.1 | 423.3 | 559.7 | 142.8 |
| 14.9 to 16.0 | 17.8 | 115.2 | 278.5 | 478.6 | 654.8 | 149.3 |
| 16.0 to 17.1 | 10.4 | 63.3 | 145.7 | 263.3 | 321.9 | 77.4 |
| 17.1 to 18.3 | 12.0 | 72.1 | 180.4 | 314.4 | 419.2 | 94.3 |
| 18.3 to 19.4 | 9.2 | 50.3 | 127.8 | 213.0 | 329.3 | 64.6 |
| 19.4 to 20.6 | 5.5 | 36.9 | 91.6 | 152.9 | 212.8 | 45.1 |
| 20.6 to 21.7 | 0.2 | 1.8 | 2.2 | 4.2 | 8.2 | 1.5 |
| 21.7 to 22.9 | 1.5 | 11.8 | 33.7 | 54.1 | 78.6 | 20.0 |
| 22.9 to 24.0 | 1.4 | 7.5 | 16.4 | 27.1 | 30.2 | 9.5 |
| 24.0 to 25.1 | 0.8 | 5.8 | 16.5 | 29.4 | 43.6 | 9.7 |
| 25.1 to 26.3 | 0.7 | 5.2 | 11.5 | 22.1 | 30.7 | 6.9 |
| 32.0 to 33.1 | 0.8 | 5.8 | 12.3 | 23.8 | 33.3 | 6.4 |
| 33.1 to 34.3 | 5.5 | 28.6 | 84.3 | 133.7 | 194.1 | 39.1 |
| 34.3 to 35.4 | 6.4 | 31.9 | 83.3 | 150.5 | 195.9 | 39.8 |
| 35.4 to 36.6 | 2.8 | 14.2 | 34.1 | 63.0 | 86.8 | 16.3 |
| 36.6 to 37.7 | 0.7 | 4.4 | 10.0 | 16.6 | 31.6 | 4.9 |
| 37.7 to 38.9 | 1.1 | 6.8 | 19.3 | 31.8 | 43.6 | 7.7 |
| 38.9 to 40.0 | 3.3 | 17.0 | 46.2 | 74.0 | 106.4 | 18.6 |
| 40.0 to 41.1 | 3.5 | 20.8 | 57.3 | 92.8 | 128.0 | 18.6 |
| 41.1 to 42.3 | 1.8 | 9.7 | 26.2 | 42.7 | 56.9 | 9.9 |
| 42.3 to 43.4 | 1.4 | 6.9 | 17.7 | 30.7 | 36.9 | 6.9 |
| 43.4 to 44.6 | 0.5 | 2.8 | 6.3 | 11.1 | 14.9 | 2.6 |

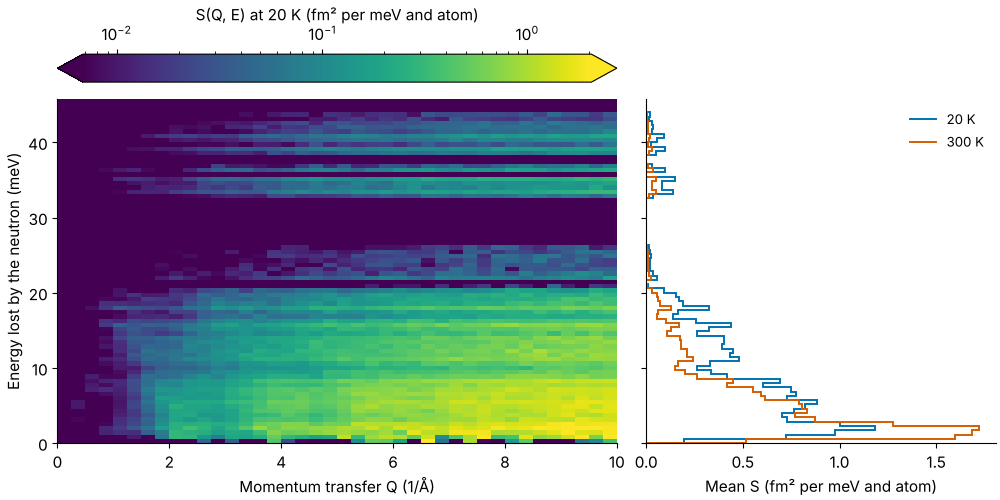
The coherent one-phonon scattering by a powder of S1484 at 20 K (left, on a logarithmic scale), and its mean over Q from 2 to 10 1/Å at two temperatures (right). The speckle comes from sampling 100 vectors in each shell of Q.

These are the peaks of the mean spectrum at 20 K. A peak is a bin, 0.57 meV wide, that stands over three combined standard errors above the dip between it and any higher one. The search starts after the first bin that lies wholly above 0.1 THz, and at most the ten highest are listed.

| Energy (meV) | THz | S (fm² per meV and atom) | Standard error of S over ten batches of directions |
| --- | --- | --- | --- |
| 2.0 | 0.48 | 1.1861 | ±0.0358 |
| 5.4 | 1.31 | 0.8859 | ±0.0149 |
| 8.3 | 2.00 | 0.6935 | ±0.0115 |
| 11.1 | 2.69 | 0.4777 | ±0.0117 |
| 15.7 | 3.80 | 0.4387 | ±0.0071 |
| 18.0 | 4.35 | 0.3267 | ±0.0073 |
| 33.4 | 8.08 | 0.1404 | ±0.0045 |
| 35.1 | 8.50 | 0.1489 | ±0.0022 |
| 36.3 | 8.77 | 0.0990 | ±0.0027 |
| 39.1 | 9.47 | 0.0979 | ±0.0022 |

### Limits

As a test, six supercells were drawn from the harmonic phonons' own distribution of displacements, with zero-point motion. This is the rms force that the harmonic constants miss in them, as a share of the whole, at the first of 100, 300 and 600 K where it passes 40%. A large share need not shift an element's mean frequency much.

| T (K) | All atoms of S1484 | Cl | Co | Rb | Cs | Tl |
| --- | --- | --- | --- | --- | --- | --- |
| 100 | 40% | 41% | 24% | 76% | 34% | 32% |
| 300 | 84% | 83% | 37% | 97% | 61% | 48% |

The bars cover the sampling alone. Incoherent scattering, absorption, scattering by several phonons and the modes' widths are left out, as is which Q and E an instrument can reach. As relaxed in the potential, S1484 has only the symmetry P1 within the tolerance used, so tensors' entries that DFT's Cm forbids, and small differences between its equal sites, shouldn't be trusted. With the force constants interpolated between the supercell's own wave vectors, S1484 has imaginary modes down to 0.14i THz, which are left out of any sum that meets them. At q = (−1/4, −1/12, −1/12) in the conventional cell's reciprocal axes, interpolation gives 0.14i THz, and a supercell that holds that wave vector gives 0.22 THz. So that mode is an artefact of the interpolation. In S1484 84% of the rms force at 300 K isn't harmonic, so its values at that temperature and above are rough. For Rb in S1484 76% of the rms force isn't harmonic at 100 K, so that element's motion is rough from there. No separate long-range electric term is added to the phonons, so the splitting of longitudinal from transverse optical modes is missing at Γ and rough near it. The potential has no spins, and magnetic scattering is left out.

## Powder patterns and thermal motion of polymorph S1484

DFT here is VASP in r²SCAN+rVV10.

The phonons here are calculated in the learned interatomic potential that was used for the structure search.

A powder pattern is how a laboratory would recognise the phase. The lines' places follow from the cell by Bragg's law, λ = 2d sin θ, and their strengths from the structure factor F = Σ f·exp(−2π² g·U·g)·exp(2πi g·r), summed over the atoms. Here g is the reciprocal vector of length 1/d, r an atom's place, U its tensor of mean square displacements, and f its scattering strength. For X-rays f starts at the atomic number and falls with sin θ/λ, and for neutrons it's a fixed length, which doesn't grow with the atomic number. Both come from standard tables for neutral, natural atoms. The wavelength is set to λ = 1.5406 Å (copper Kα₁) throughout.

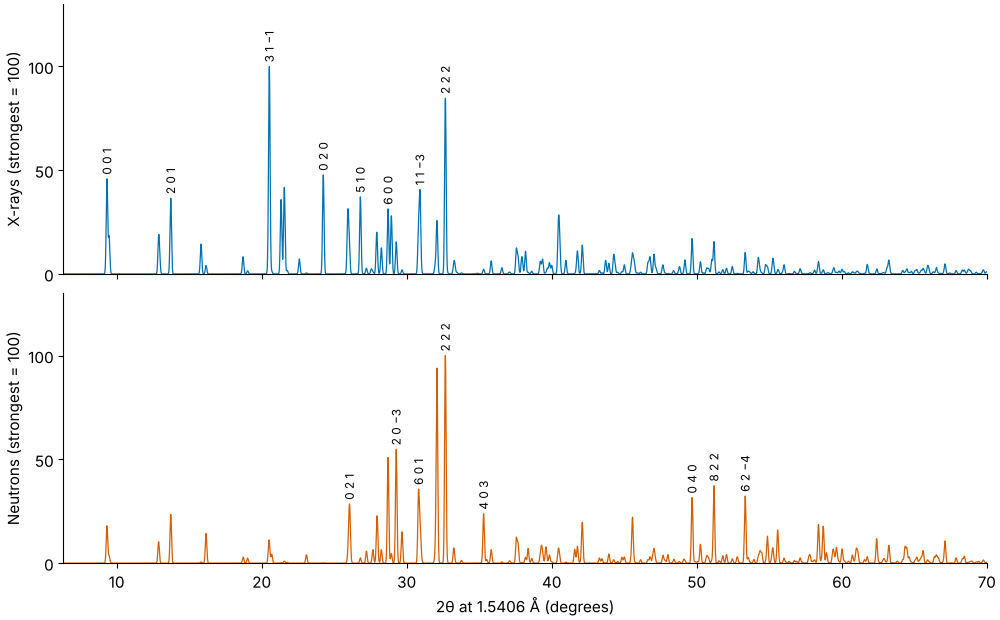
The calculated powder pattern of S1484, for X-rays (top) and neutrons (bottom). Lines are given a full width of 0.12°, and some strong peaks are labelled, in the conventional cell of S1484, by the reflection that adds the most at their top.

### Polymorph S1484

DFT's static cell, in Cm, has a = 18.328, b = 7.219 and c = 9.426 Å, with α = 90.0°, β = 93.0° and γ = 90.0°. The thermal strain comes from the learned potential's phonons in twelve strained cells. To first order it is the elastic compliance times Σ E·γ/V, where E is a mode's energy with its zero-point part, γ its Grüneisen tensor and V the volume. At 300 K that gives 1.90%, 1.61% and 0.65% along a, b and c. The cell then has a = 18.675, b = 7.335 and c = 9.487 Å, with α = 90.0°, β = 93.6° and γ = 90.0°, which is 4.1% larger in volume. The fractional coordinates are left as DFT's.

#### Thermal motion

An atom of mass m has U = Σ E·e·e*/(m·ω²), averaged over the mesh's wave vectors and summed over the branches, where E is a mode's energy with its zero-point part and e the atom's part of its eigenvector. These come from the learned potential's harmonic phonons, on a mesh of 12×8×8. A finite mesh misses a little of the longest waves' motion. At 300 K the distinct sites have the following, in Å², with B = 8π²U for the mean.

| Element and Wyckoff letter | x | y | z | Least U | Middle | Greatest | Mean U | B |
| --- | --- | --- | --- | --- | --- | --- | --- | --- |
| Cl b | 0.4942 | 0.2503 | 0.8105 | 0.0232 | 0.0473 | 0.0638 | 0.0448 | 3.54 |
| Cl a | 0.7099 | 0.0001 | 0.2581 | 0.0315 | 0.0511 | 0.0523 | 0.0450 | 3.55 |
| Cl a | 0.3342 | 0.9991 | 0.7457 | 0.0327 | 0.0692 | 0.2044 | 0.1021 | 8.06 |
| Cl b | 0.5432 | 0.7509 | 0.1795 | 0.0228 | 0.0466 | 0.0480 | 0.0392 | 3.09 |
| Cl b | 0.3713 | 0.7554 | 0.3702 | 0.0240 | 0.0473 | 0.0711 | 0.0475 | 3.75 |
| Cl a | 0.6713 | 0.4999 | 0.9685 | 0.0229 | 0.0412 | 0.0644 | 0.0428 | 3.38 |
| Cl b | 0.6769 | 0.2373 | 0.6361 | 0.0221 | 0.0399 | 0.0948 | 0.0522 | 4.12 |
| Cl a | 0.3659 | 0.5002 | 0.0251 | 0.0250 | 0.0401 | 0.0762 | 0.0471 | 3.72 |
| Co a | 0.7127 | 0.5000 | 0.7441 | 0.0233 | 0.0237 | 0.0348 | 0.0273 | 2.15 |
| Co a | 0.3317 | 0.5001 | 0.2561 | 0.0236 | 0.0255 | 0.0343 | 0.0278 | 2.20 |
| Rb a | 0.6401 | 0.0002 | 0.9371 | 0.0320 | 0.0398 | 0.0459 | 0.0393 | 3.10 |
| Rb a | 0.3409 | 0.5007 | 0.6606 | 0.0314 | 0.0491 | 0.1040 | 0.0615 | 4.85 |
| Cs a | 0.7056 | 0.5004 | 0.3337 | 0.0275 | 0.0421 | 0.0448 | 0.0381 | 3.01 |
| Cs a | 0.5239 | 0.0000 | 0.4954 | 0.0241 | 0.0356 | 0.0658 | 0.0418 | 3.30 |
| Tl a | 0.5184 | 0.5000 | 0.9956 | 0.0189 | 0.0273 | 0.0417 | 0.0293 | 2.32 |
| Tl a | 0.4075 | 0.0001 | 0.0522 | 0.0448 | 0.0559 | 0.0757 | 0.0588 | 4.64 |

| T (K) | Mean U of Cl | Mean U of Co | Mean U of Rb | Mean U of Cs | Mean U of Tl |
| --- | --- | --- | --- | --- | --- |
| 0 | 0.0053 | 0.0029 | 0.0040 | 0.0030 | 0.0024 |
| 100 | 0.0177 | 0.0097 | 0.0172 | 0.0136 | 0.0149 |
| 200 | 0.0339 | 0.0185 | 0.0337 | 0.0267 | 0.0294 |
| 300 | 0.0504 | 0.0275 | 0.0504 | 0.0400 | 0.0441 |
| 400 | 0.0669 | 0.0366 | 0.0671 | 0.0532 | 0.0587 |
| 600 | 0.1002 | 0.0547 | 0.1005 | 0.0798 | 0.0880 |
| 900 | 0.1501 | 0.0820 | 0.1507 | 0.1196 | 0.1320 |

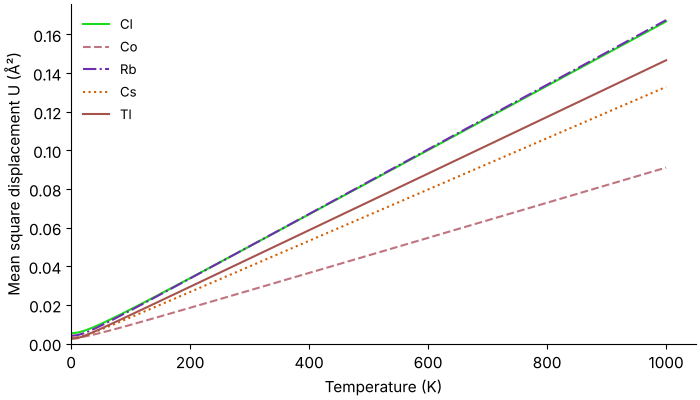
The harmonic mean square displacement along one direction in S1484, averaged over directions and over each element's atoms. What remains at 0 K is zero-point motion.

#### The strongest X-ray line, worked through

For 3 1 −1, d = 4.3220 Å, so 2θ = 20.53° and sin θ/λ = 0.1157 per Å. Each element's sum is over its atoms in the calculated cell of 20, and holds their phases and thermal factors.

| Element | f (electrons) | Sum, real part | Imaginary part |
| --- | --- | --- | --- |
| Cl | 14.74 | 1.381 | −0.201 |
| Co | 24.17 | −0.904 | 0.057 |
| Rb | 33.20 | −1.011 | 1.441 |
| Cs | 49.58 | −1.200 | −0.921 |
| Tl | 75.66 | −1.743 | −0.421 |

Adding f times each sum gives |F| = 228.6 electrons. The line's strength is |F|² times the number of equivalent reflections, 4, times the Lorentz and polarisation factor (1 + cos²2θ)/(sin²θ·cos θ) = 60.1. Neutrons have the same form without the factor 1 + cos²2θ.

#### Lines

From 2θ = 3.1° to 70°, 193 distinct reflections reach 1% of the strongest for X-rays or for neutrons. These are the 150 strongest. Reflections that overlap are listed apart.

| h k l | d (Å) | 2θ (°) | Equivalents | X-ray F (electrons) | X-ray strength (strongest = 100) | Neutron F (fm) | Neutron strength (strongest = 100) |
| --- | --- | --- | --- | --- | --- | --- | --- |
| 0 0 1 | 9.4680 | 9.33 | 2 | 102.0 | 49.6 | 19.3 | 18.0 |
| 2 0 0 | 9.3193 | 9.48 | 2 | 64.6 | 19.3 | 8.7 | 3.5 |
| 2 0 −1 | 6.8597 | 12.90 | 2 | 82.6 | 16.9 | 20.1 | 10.2 |
| 1 1 0 | 6.8252 | 12.96 | 4 | 39.0 | 7.5 | 2.4 | 0.3 |
| 2 0 1 | 6.4433 | 13.73 | 2 | 134.8 | 39.7 | 32.4 | 23.5 |
| 1 1 −1 | 5.5970 | 15.82 | 4 | 69.2 | 15.6 | 4.2 | 0.6 |
| 1 1 1 | 5.4781 | 16.17 | 4 | 37.7 | 4.5 | 21.1 | 14.3 |
| 3 1 0 | 4.7407 | 18.70 | 4 | 39.3 | 3.6 | 3.4 | 0.3 |
| 0 0 2 | 4.7340 | 18.73 | 2 | 70.3 | 5.7 | 14.8 | 2.6 |
| 4 0 0 | 4.6597 | 19.03 | 2 | 38.0 | 1.6 | 14.4 | 2.4 |
| 2 0 −2 | 4.3315 | 20.49 | 2 | 114.1 | 12.5 | 23.8 | 5.8 |
| 3 1 −1 | 4.3220 | 20.53 | 4 | 228.6 | 100.0 | 18.0 | 6.6 |
| 4 0 −1 | 4.2884 | 20.70 | 2 | 35.7 | 1.2 | 20.7 | 4.3 |
| 3 1 1 | 4.1606 | 21.34 | 4 | 148.4 | 38.9 | 2.9 | 0.2 |
| 2 0 2 | 4.1179 | 21.56 | 2 | 229.2 | 45.4 | 10.2 | 1.0 |
| 1 1 −2 | 3.9318 | 22.60 | 4 | 70.8 | 7.9 | 1.8 | 0.1 |
| 1 1 2 | 3.8493 | 23.09 | 4 | 19.0 | 0.5 | 15.8 | 4.0 |
| 0 2 0 | 3.6673 | 24.25 | 2 | 276.8 | 51.8 | 5.1 | 0.2 |
| 3 1 −2 | 3.4324 | 25.94 | 4 | 158.0 | 29.3 | 6.3 | 0.5 |
| 4 0 −2 | 3.4298 | 25.96 | 2 | 47.2 | 1.3 | 21.7 | 3.0 |
| 0 2 1 | 3.4201 | 26.03 | 4 | 118.3 | 16.3 | 37.0 | 17.5 |
| 2 2 0 | 3.4126 | 26.09 | 4 | 23.7 | 0.6 | 34.8 | 15.5 |
| 5 1 0 | 3.3231 | 26.81 | 4 | 192.0 | 40.4 | 14.4 | 2.5 |
| 3 1 2 | 3.2729 | 27.23 | 4 | 53.6 | 3.0 | 22.2 | 5.8 |
| 2 2 −1 | 3.2338 | 27.56 | 4 | 50.1 | 2.6 | 3.4 | 0.1 |
| 4 0 2 | 3.2216 | 27.67 | 2 | 46.0 | 1.1 | 33.8 | 6.5 |
| 5 1 −1 | 3.1916 | 27.93 | 4 | 138.4 | 19.2 | 23.6 | 6.2 |
| 2 2 1 | 3.1875 | 27.97 | 4 | 57.6 | 3.3 | 39.8 | 17.7 |
| 0 0 3 | 3.1560 | 28.25 | 2 | 166.9 | 13.6 | 34.4 | 6.5 |
| 6 0 0 | 3.1064 | 28.71 | 2 | 268.4 | 34.1 | 97.8 | 50.9 |
| 5 1 1 | 3.0825 | 28.94 | 4 | 180.9 | 30.5 | 20.9 | 4.6 |
| 2 0 −3 | 3.0477 | 29.28 | 2 | 192.1 | 16.8 | 103.4 | 54.8 |
| 6 0 −1 | 3.0079 | 29.68 | 2 | 69.7 | 2.1 | 55.0 | 15.1 |
| 0 2 2 | 2.8996 | 30.81 | 4 | 142.0 | 16.4 | 42.2 | 16.6 |
| 6 0 1 | 2.8984 | 30.82 | 2 | 132.4 | 7.1 | 60.4 | 16.9 |
| 1 1 −3 | 2.8896 | 30.92 | 4 | 224.8 | 40.8 | 41.5 | 16.0 |
| 4 2 0 | 2.8818 | 31.01 | 4 | 29.2 | 0.7 | 16.6 | 2.5 |
| 2 2 −2 | 2.7985 | 31.95 | 4 | 61.1 | 2.8 | 14.7 | 1.9 |
| 5 1 −2 | 2.7940 | 32.01 | 4 | 58.0 | 2.5 | 28.2 | 6.9 |
| 4 2 −1 | 2.7869 | 32.09 | 4 | 191.0 | 27.2 | 103.3 | 92.0 |
| 2 2 2 | 2.7391 | 32.67 | 4 | 358.4 | 92.2 | 109.5 | 100.0 |
| 4 0 −3 | 2.6924 | 33.25 | 2 | 122.2 | 5.2 | 42.2 | 7.2 |
| 3 1 −3 | 2.6867 | 33.32 | 4 | 75.4 | 3.9 | 7.3 | 0.4 |
| 4 0 3 | 2.5403 | 35.30 | 2 | 89.6 | 2.4 | 81.1 | 23.8 |
| 4 2 −2 | 2.5047 | 35.82 | 4 | 101.2 | 6.0 | 26.1 | 4.8 |
| 7 1 0 | 2.5028 | 35.85 | 4 | 40.0 | 0.9 | 16.5 | 1.9 |
| 7 1 −1 | 2.4556 | 36.56 | 4 | 76.5 | 3.3 | 9.5 | 0.6 |
| 0 2 3 | 2.3925 | 37.56 | 4 | 156.2 | 12.9 | 42.6 | 11.7 |
| 7 1 1 | 2.3854 | 37.68 | 4 | 129.3 | 8.8 | 37.8 | 9.1 |
| 6 2 0 | 2.3703 | 37.93 | 4 | 117.0 | 7.1 | 4.0 | 0.1 |
| 0 0 4 | 2.3670 | 37.98 | 2 | 110.7 | 3.2 | 9.1 | 0.3 |
| 5 1 −3 | 2.3548 | 38.19 | 4 | 146.1 | 10.9 | 21.0 | 2.8 |
| 1 3 1 | 2.3440 | 38.37 | 4 | 35.9 | 0.7 | 21.5 | 2.9 |
| 2 2 −3 | 2.3436 | 38.38 | 4 | 18.8 | 0.2 | 26.0 | 4.2 |
| 2 0 −4 | 2.3292 | 38.62 | 2 | 18.5 | 0.1 | 24.6 | 1.9 |
| 8 0 −1 | 2.2959 | 39.21 | 2 | 158.8 | 6.1 | 31.1 | 2.9 |
| 2 2 3 | 2.2913 | 39.29 | 4 | 60.1 | 1.7 | 33.9 | 6.8 |
| 6 0 −3 | 2.2866 | 39.37 | 2 | 175.3 | 7.3 | 37.4 | 4.1 |
| 6 2 1 | 2.2741 | 39.60 | 4 | 14.7 | 0.1 | 34.9 | 7.1 |
| 7 1 −2 | 2.2683 | 39.70 | 4 | 78.8 | 2.9 | 10.0 | 0.6 |
| 2 0 4 | 2.2607 | 39.84 | 2 | 158.4 | 5.8 | 37.2 | 4.0 |
| 1 1 −4 | 2.2522 | 40.00 | 4 | 98.5 | 4.5 | 11.1 | 0.7 |
| 5 1 3 | 2.2274 | 40.46 | 4 | 225.9 | 22.9 | 31.9 | 5.7 |
| 3 3 −1 | 2.2236 | 40.54 | 4 | 185.1 | 15.3 | 21.7 | 2.6 |
| 3 3 1 | 2.2008 | 40.98 | 4 | 127.7 | 7.1 | 9.4 | 0.5 |
| 4 2 −3 | 2.1700 | 41.58 | 4 | 18.1 | 0.1 | 35.1 | 6.6 |
| 6 2 −2 | 2.1610 | 41.76 | 4 | 72.8 | 2.2 | 23.2 | 2.9 |
| 7 1 2 | 2.1608 | 41.77 | 4 | 135.3 | 7.6 | 29.4 | 4.6 |
| 3 1 −4 | 2.1591 | 41.80 | 4 | 75.8 | 2.4 | 12.3 | 0.8 |
| 8 0 −2 | 2.1442 | 42.11 | 2 | 271.3 | 15.1 | 85.8 | 19.4 |
| 4 2 3 | 2.0885 | 43.29 | 4 | 69.3 | 1.9 | 22.2 | 2.5 |
| 6 2 2 | 2.0803 | 43.47 | 4 | 37.2 | 0.5 | 20.5 | 2.1 |
| 3 3 −2 | 2.0689 | 43.72 | 4 | 137.9 | 7.2 | 5.3 | 0.1 |
| 4 0 4 | 2.0590 | 43.94 | 2 | 172.8 | 5.6 | 42.6 | 4.4 |
| 5 3 0 | 2.0444 | 44.27 | 4 | 158.5 | 9.2 | 18.4 | 1.6 |
| 8 0 2 | 2.0404 | 44.36 | 2 | 155.3 | 4.4 | 3.0 | 0.0 |
| 7 1 −3 | 2.0196 | 44.84 | 4 | 59.8 | 1.3 | 24.4 | 2.8 |
| 5 3 −1 | 2.0125 | 45.01 | 4 | 116.8 | 4.8 | 25.2 | 3.0 |
| 9 1 0 | 1.9930 | 45.47 | 4 | 95.5 | 3.1 | 19.3 | 1.7 |
| 0 2 4 | 1.9890 | 45.57 | 4 | 170.5 | 10.0 | 68.9 | 21.8 |
| 5 3 1 | 1.9844 | 45.68 | 4 | 138.1 | 6.5 | 12.8 | 0.7 |
| 8 2 −1 | 1.9459 | 46.64 | 4 | 130.8 | 5.6 | 19.4 | 1.7 |
| 6 0 −4 | 1.9422 | 46.73 | 2 | 136.2 | 3.0 | 5.8 | 0.1 |
| 6 2 −3 | 1.9401 | 46.79 | 4 | 146.6 | 7.0 | 26.5 | 3.1 |
| 8 0 −3 | 1.9331 | 46.97 | 2 | 27.7 | 0.1 | 36.3 | 2.9 |
| 1 3 −3 | 1.9298 | 47.05 | 4 | 178.7 | 10.2 | 36.1 | 5.7 |
| 2 2 4 | 1.9247 | 47.18 | 4 | 97.4 | 3.0 | 8.6 | 0.3 |
| 7 1 3 | 1.9073 | 47.64 | 4 | 92.7 | 2.7 | 16.2 | 1.1 |
| 8 2 1 | 1.9056 | 47.69 | 4 | 91.7 | 2.6 | 26.4 | 3.0 |
| 0 0 5 | 1.8936 | 48.01 | 2 | 33.0 | 0.2 | 44.3 | 4.1 |
| 10 0 0 | 1.8639 | 48.82 | 2 | 139.3 | 2.8 | 3.5 | 0.0 |
| 8 2 −2 | 1.8509 | 49.19 | 4 | 154.7 | 6.9 | 2.8 | 0.0 |
| 0 4 0 | 1.8337 | 49.68 | 2 | 321.3 | 14.6 | 121.2 | 29.0 |
| 2 0 5 | 1.8334 | 49.69 | 2 | 162.1 | 3.7 | 33.7 | 2.2 |
| 1 1 5 | 1.8141 | 50.25 | 4 | 153.3 | 6.5 | 48.3 | 9.1 |
| 4 2 4 | 1.7956 | 50.81 | 4 | 89.7 | 2.2 | 23.9 | 2.2 |
| 3 1 −5 | 1.7880 | 51.04 | 4 | 167.1 | 7.4 | 17.9 | 1.2 |
| 8 2 2 | 1.7831 | 51.19 | 4 | 245.9 | 15.9 | 99.4 | 37.2 |
| 2 4 1 | 1.7637 | 51.79 | 4 | 93.6 | 2.2 | 31.2 | 3.6 |
| 7 3 1 | 1.7556 | 52.05 | 4 | 108.4 | 3.0 | 33.7 | 4.2 |
| 5 3 −3 | 1.7431 | 52.45 | 4 | 124.2 | 3.8 | 24.2 | 2.1 |
| 9 1 −3 | 1.7328 | 52.79 | 4 | 32.1 | 0.3 | 28.3 | 2.9 |
| 6 2 −4 | 1.7162 | 53.34 | 4 | 213.3 | 10.9 | 91.7 | 29.6 |
| 8 0 −4 | 1.7149 | 53.38 | 2 | 58.0 | 0.4 | 37.9 | 2.5 |
| 8 2 −3 | 1.7099 | 53.55 | 4 | 47.1 | 0.5 | 26.2 | 2.4 |
| 5 3 3 | 1.6898 | 54.24 | 4 | 180.1 | 7.5 | 26.4 | 2.4 |
| 5 1 −5 | 1.6861 | 54.37 | 4 | 71.5 | 1.2 | 28.0 | 2.7 |
| 4 4 −1 | 1.6859 | 54.37 | 4 | 3.0 | 0.0 | 26.9 | 2.5 |
| 0 2 5 | 1.6828 | 54.49 | 4 | 49.7 | 0.6 | 36.8 | 4.6 |
| 2 4 2 | 1.6753 | 54.75 | 4 | 144.0 | 4.7 | 14.1 | 0.7 |
| 2 2 −5 | 1.6719 | 54.87 | 4 | 113.4 | 2.9 | 56.0 | 10.5 |
| 7 1 4 | 1.6715 | 54.88 | 4 | 57.1 | 0.7 | 26.1 | 2.3 |
| 10 2 0 | 1.6616 | 55.24 | 4 | 171.9 | 6.6 | 43.5 | 6.3 |
| 7 3 2 | 1.6601 | 55.29 | 4 | 99.8 | 2.2 | 17.4 | 1.0 |
| 10 2 −1 | 1.6523 | 55.58 | 4 | 70.1 | 1.1 | 67.9 | 15.2 |
| 2 2 5 | 1.6401 | 56.02 | 4 | 140.0 | 4.2 | 23.9 | 1.9 |
| 4 2 −5 | 1.6112 | 57.12 | 4 | 96.0 | 1.9 | 18.6 | 1.1 |
| 10 2 −2 | 1.5958 | 57.72 | 4 | 27.2 | 0.1 | 27.7 | 2.4 |
| 4 4 2 | 1.5938 | 57.81 | 4 | 9.2 | 0.0 | 24.5 | 1.9 |
| 0 4 3 | 1.5857 | 58.13 | 4 | 99.8 | 2.0 | 22.7 | 1.6 |
| 6 4 0 | 1.5791 | 58.39 | 4 | 161.6 | 5.1 | 72.5 | 16.0 |
| 0 0 6 | 1.5780 | 58.44 | 2 | 94.0 | 0.9 | 36.9 | 2.1 |
| 2 4 −3 | 1.5710 | 58.72 | 4 | 95.2 | 1.8 | 75.7 | 17.3 |
| 6 4 −1 | 1.5656 | 58.95 | 4 | 41.4 | 0.3 | 40.7 | 5.0 |
| 4 2 5 | 1.5553 | 59.37 | 4 | 59.2 | 0.7 | 38.5 | 4.4 |
| 8 2 −4 | 1.5533 | 59.46 | 4 | 120.1 | 2.7 | 34.6 | 3.5 |
| 6 4 1 | 1.5497 | 59.61 | 4 | 65.4 | 0.8 | 44.4 | 5.8 |
| 12 0 −1 | 1.5483 | 59.67 | 2 | 44.0 | 0.2 | 44.3 | 2.9 |
| 2 0 6 | 1.5401 | 60.02 | 2 | 147.5 | 2.0 | 68.1 | 6.8 |
| 4 0 −6 | 1.5239 | 60.73 | 2 | 106.8 | 1.0 | 52.2 | 3.9 |
| 12 0 1 | 1.5176 | 61.00 | 2 | 89.2 | 0.7 | 62.8 | 5.6 |
| 4 4 −3 | 1.5154 | 61.10 | 4 | 72.7 | 0.9 | 36.9 | 3.9 |
| 11 1 −3 | 1.5009 | 61.76 | 4 | 170.7 | 5.0 | 33.3 | 3.1 |
| 4 4 3 | 1.4870 | 62.40 | 4 | 46.8 | 0.4 | 57.5 | 9.1 |
| 1 3 5 | 1.4866 | 62.42 | 4 | 116.4 | 2.3 | 31.5 | 2.7 |
| 3 3 −5 | 1.4719 | 63.11 | 4 | 136.5 | 3.1 | 14.0 | 0.5 |
| 7 1 5 | 1.4692 | 63.24 | 4 | 208.3 | 7.1 | 56.2 | 8.5 |
| 6 2 5 | 1.4463 | 64.36 | 4 | 55.1 | 0.5 | 52.1 | 7.2 |
| 6 0 −6 | 1.4438 | 64.49 | 2 | 178.6 | 2.5 | 71.0 | 6.6 |
| 6 4 −3 | 1.4303 | 65.17 | 4 | 115.1 | 2.0 | 29.1 | 2.2 |
| 2 4 4 | 1.4243 | 65.48 | 4 | 111.1 | 1.9 | 32.2 | 2.7 |
| 10 0 4 | 1.4218 | 65.61 | 2 | 186.1 | 2.6 | 68.1 | 6.0 |
| 9 1 −5 | 1.4159 | 65.92 | 4 | 139.9 | 2.9 | 21.6 | 1.2 |
| 3 5 −1 | 1.4147 | 65.98 | 4 | 121.4 | 2.2 | 10.1 | 0.3 |
| 13 1 0 | 1.4071 | 66.38 | 4 | 41.0 | 0.2 | 27.9 | 2.0 |
| 13 1 −1 | 1.4044 | 66.53 | 4 | 143.2 | 3.0 | 33.9 | 2.9 |
| 12 2 1 | 1.4023 | 66.64 | 4 | 42.7 | 0.3 | 28.8 | 2.1 |
| 8 4 −2 | 1.3935 | 67.12 | 4 | 178.8 | 4.6 | 65.2 | 10.6 |
| 13 1 1 | 1.3796 | 67.89 | 4 | 113.2 | 1.8 | 32.5 | 2.6 |
| 4 4 4 | 1.3695 | 68.45 | 4 | 119.4 | 2.0 | 37.0 | 3.3 |

### Limits

As a test, six supercells were drawn from the harmonic phonons' own distribution of displacements, with zero-point motion. This is the rms force that the harmonic constants miss in them, as a share of the whole, at the first of 100, 300 and 600 K where it passes 40%. A large share need not shift an element's mean frequency much.

| T (K) | All atoms of S1484 | Cl | Co | Rb | Cs | Tl |
| --- | --- | --- | --- | --- | --- | --- |
| 100 | 40% | 41% | 24% | 76% | 34% | 32% |
| 300 | 84% | 83% | 37% | 97% | 61% | 48% |

Texture, absorption, anomalous scattering and diffuse scattering are left out. The neutron pattern is the nuclei's alone, with no magnetic lines. As relaxed in the potential, S1484 has only the symmetry P1 within the tolerance used, so tensors' entries that DFT's Cm forbids, and small differences between its equal sites, shouldn't be trusted. With the force constants interpolated between the supercell's own wave vectors, S1484 has imaginary modes down to 0.14i THz, which are left out of any sum that meets them. At q = (−1/4, −1/12, −1/12) in the conventional cell's reciprocal axes, interpolation gives 0.14i THz, and a supercell that holds that wave vector gives 0.22 THz. So that mode is an artefact of the interpolation. In S1484 84% of the rms force at 300 K isn't harmonic, so its values at that temperature and above are rough. For Rb in S1484 76% of the rms force isn't harmonic at 100 K, so that element's motion is rough from there. No separate long-range electric term is added to the phonons, so the splitting of longitudinal from transverse optical modes is missing at Γ and rough near it. Fluorescence from Co would raise the background at this wavelength (copper Kα₁).

The expansion behind the warm cell proved to hang on the size of the strains used to find it, so that cell and its lines' angles are rough.

## Local structure and the atoms' vibrations of polymorph S1484

The phonons here are calculated in the learned interatomic potential that was used for the structure search.

Total scattering and X-ray absorption fine structure see distances between atoms, blurred by vibration. Neighbours tend to move together, so the blur is less than their separate motions would give. For two atoms joined by the unit vector d, the mean square relative displacement is σ² = d·U₁·d + d·U₂·d − 2⟨(d·u₁)(d·u₂)⟩, where U is an atom's own mean square displacement and the last term is summed over all the phonons with their phases.

### Polymorph S1484

The phonons are the learned potential's, from a supercell of 200 atoms and a mesh of 12×8×8 wave vectors. Distances are those of its static structure, with no thermal expansion.

#### Near contacts

Each row is a set of contacts that symmetry makes equal, in the first shell of its two elements. Two elements are listed if their shortest distance is within 1.25 times the larger of their nearest-neighbour distances. A shell ends at the widest gap in their distances that begins within 1.35 times the shortest. σ² is in Å². The last column is the share of the two atoms' separate motion at 300 K that their moving together removes.

| Pair | Length (Å) | In the primitive cell | σ² at 20 K | σ² at 100 K | σ² at 200 K | σ² at 300 K | σ² at 450 K | σ² at 600 K | Correlation |
| --- | --- | --- | --- | --- | --- | --- | --- | --- | --- |
| Co–Cl | 2.245 | 1 | 0.0024 | 0.0025 | 0.0030 | 0.0038 | 0.0053 | 0.0068 | 94% |
| Co–Cl | 2.249 | 1 | 0.0023 | 0.0024 | 0.0029 | 0.0037 | 0.0051 | 0.0066 | 92% |
| Co–Cl | 2.249 | 1 | 0.0023 | 0.0024 | 0.0029 | 0.0037 | 0.0051 | 0.0066 | 92% |
| Co–Cl | 2.250 | 1 | 0.0024 | 0.0024 | 0.0030 | 0.0038 | 0.0052 | 0.0067 | 92% |
| Co–Cl | 2.250 | 1 | 0.0024 | 0.0024 | 0.0030 | 0.0038 | 0.0052 | 0.0067 | 92% |
| Co–Cl | 2.251 | 1 | 0.0024 | 0.0025 | 0.0030 | 0.0038 | 0.0053 | 0.0068 | 94% |
| Co–Cl | 2.300 | 1 | 0.0027 | 0.0028 | 0.0036 | 0.0048 | 0.0066 | 0.0086 | 90% |
| Co–Cl | 2.315 | 1 | 0.0028 | 0.0030 | 0.0039 | 0.0051 | 0.0072 | 0.0093 | 90% |
| Rb–Cl | 3.177 | 1 | 0.0053 | 0.0078 | 0.0134 | 0.0194 | 0.0287 | 0.0381 | 75% |
| Rb–Cl | 3.346 | 1 | 0.0071 | 0.0135 | 0.0247 | 0.0364 | 0.0541 | 0.0719 | 60% |
| Rb–Cl | 3.346 | 1 | 0.0071 | 0.0135 | 0.0247 | 0.0363 | 0.0541 | 0.0719 | 59% |
| Rb–Cl | 3.358 | 1 | 0.0079 | 0.0155 | 0.0287 | 0.0424 | 0.0632 | 0.0841 | 65% |
| Rb–Cl | 3.358 | 1 | 0.0079 | 0.0155 | 0.0286 | 0.0422 | 0.0629 | 0.0836 | 65% |
| Rb–Cl | 3.397 | 1 | 0.0076 | 0.0153 | 0.0283 | 0.0417 | 0.0621 | 0.0826 | 44% |
| Rb–Cl | 3.398 | 1 | 0.0076 | 0.0154 | 0.0285 | 0.0422 | 0.0628 | 0.0835 | 43% |
| Rb–Cl | 3.401 | 1 | 0.0061 | 0.0122 | 0.0222 | 0.0327 | 0.0486 | 0.0646 | 46% |
| Rb–Cl | 3.458 | 1 | 0.0097 | 0.0229 | 0.0435 | 0.0647 | 0.0965 | 0.1285 | 57% |
| Rb–Cl | 3.460 | 1 | 0.0097 | 0.0230 | 0.0436 | 0.0648 | 0.0967 | 0.1288 | 56% |
| Rb–Cl | 3.472 | 1 | 0.0088 | 0.0194 | 0.0366 | 0.0542 | 0.0808 | 0.1076 | 35% |
| Rb–Cl | 3.473 | 1 | 0.0088 | 0.0195 | 0.0366 | 0.0543 | 0.0810 | 0.1078 | 36% |
| Rb–Cl | 3.582 | 1 | 0.0104 | 0.0277 | 0.0530 | 0.0789 | 0.1178 | 0.1569 | 27% |
| Rb–Cl | 3.584 | 1 | 0.0105 | 0.0279 | 0.0535 | 0.0795 | 0.1188 | 0.1582 | 27% |
| Rb–Cl | 3.652 | 1 | 0.0121 | 0.0326 | 0.0629 | 0.0936 | 0.1400 | 0.1864 | 9% |
| Rb–Cl | 3.654 | 1 | 0.0122 | 0.0330 | 0.0637 | 0.0948 | 0.1418 | 0.1888 | 9% |
| Rb–Cl | 3.696 | 1 | 0.0326 | 0.1319 | 0.2614 | 0.3914 | 0.5867 | 0.7820 | −33% |
| Rb–Cl | 3.708 | 1 | 0.0332 | 0.1346 | 0.2668 | 0.3996 | 0.5989 | 0.7984 | −35% |
| Cs–Cl | 3.433 | 1 | 0.0047 | 0.0083 | 0.0148 | 0.0216 | 0.0320 | 0.0425 | 60% |
| Cs–Cl | 3.442 | 1 | 0.0054 | 0.0107 | 0.0196 | 0.0288 | 0.0428 | 0.0569 | 59% |
| Cs–Cl | 3.442 | 1 | 0.0054 | 0.0108 | 0.0198 | 0.0291 | 0.0433 | 0.0576 | 60% |
| Cs–Cl | 3.473 | 1 | 0.0062 | 0.0144 | 0.0270 | 0.0399 | 0.0594 | 0.0790 | 56% |
| Cs–Cl | 3.476 | 1 | 0.0063 | 0.0148 | 0.0276 | 0.0409 | 0.0609 | 0.0811 | 57% |
| Cs–Cl | 3.484 | 1 | 0.0062 | 0.0114 | 0.0208 | 0.0306 | 0.0454 | 0.0604 | 59% |
| Cs–Cl | 3.485 | 1 | 0.0062 | 0.0115 | 0.0210 | 0.0309 | 0.0459 | 0.0610 | 58% |
| Cs–Cl | 3.514 | 1 | 0.0057 | 0.0132 | 0.0246 | 0.0364 | 0.0542 | 0.0720 | 43% |
| Cs–Cl | 3.514 | 1 | 0.0057 | 0.0129 | 0.0240 | 0.0354 | 0.0528 | 0.0702 | 45% |
| Cs–Cl | 3.519 | 1 | 0.0069 | 0.0137 | 0.0254 | 0.0375 | 0.0558 | 0.0742 | 61% |
| Cs–Cl | 3.520 | 1 | 0.0069 | 0.0138 | 0.0255 | 0.0377 | 0.0562 | 0.0747 | 59% |
| Cs–Cl | 3.551 | 1 | 0.0061 | 0.0146 | 0.0273 | 0.0404 | 0.0601 | 0.0800 | 41% |
| Cs–Cl | 3.552 | 1 | 0.0062 | 0.0151 | 0.0283 | 0.0419 | 0.0625 | 0.0831 | 38% |
| Cs–Cl | 3.685 | 1 | 0.0094 | 0.0233 | 0.0444 | 0.0661 | 0.0987 | 0.1314 | 29% |
| Cs–Cl | 3.687 | 1 | 0.0094 | 0.0234 | 0.0446 | 0.0663 | 0.0991 | 0.1319 | 28% |
| Cs–Cl | 3.722 | 1 | 0.0084 | 0.0206 | 0.0391 | 0.0581 | 0.0868 | 0.1155 | 35% |
| Cs–Cl | 3.723 | 1 | 0.0083 | 0.0203 | 0.0385 | 0.0571 | 0.0853 | 0.1135 | 34% |
| Cs–Cl | 4.310 | 1 | 0.0115 | 0.0377 | 0.0734 | 0.1095 | 0.1639 | 0.2183 | −1% |
| Cs–Cl | 4.419 | 1 | 0.0128 | 0.0436 | 0.0853 | 0.1273 | 0.1906 | 0.2539 | −10% |
| Cs–Cl | 4.451 | 1 | 0.0098 | 0.0287 | 0.0554 | 0.0825 | 0.1233 | 0.1643 | 3% |
| Tl–Cl | 2.497 | 1 | 0.0023 | 0.0028 | 0.0040 | 0.0055 | 0.0078 | 0.0103 | 89% |
| Tl–Cl | 2.498 | 1 | 0.0023 | 0.0028 | 0.0040 | 0.0055 | 0.0078 | 0.0103 | 88% |
| Tl–Cl | 2.498 | 1 | 0.0023 | 0.0027 | 0.0039 | 0.0053 | 0.0076 | 0.0099 | 88% |
| Tl–Cl | 2.498 | 1 | 0.0023 | 0.0027 | 0.0039 | 0.0053 | 0.0076 | 0.0099 | 89% |
| Tl–Cl | 2.780 | 1 | 0.0043 | 0.0073 | 0.0128 | 0.0187 | 0.0276 | 0.0367 | 77% |
| Tl–Cl | 2.786 | 1 | 0.0043 | 0.0072 | 0.0127 | 0.0185 | 0.0274 | 0.0363 | 77% |
| Rb–Co | 3.808 | 1 | 0.0049 | 0.0096 | 0.0177 | 0.0261 | 0.0388 | 0.0515 | 55% |
| Rb–Co | 4.272 | 2 | 0.0063 | 0.0159 | 0.0302 | 0.0448 | 0.0668 | 0.0890 | 29% |
| Rb–Co | 4.407 | 1 | 0.0094 | 0.0303 | 0.0591 | 0.0881 | 0.1319 | 0.1757 | 20% |
| Rb–Co | 4.412 | 1 | 0.0094 | 0.0306 | 0.0596 | 0.0889 | 0.1331 | 0.1773 | 19% |
| Rb–Co | 4.582 | 1 | 0.0064 | 0.0163 | 0.0310 | 0.0461 | 0.0688 | 0.0916 | 36% |
| Cs–Co | 3.867 | 1 | 0.0042 | 0.0088 | 0.0163 | 0.0240 | 0.0357 | 0.0475 | 53% |
| Cs–Co | 4.385 | 2 | 0.0054 | 0.0135 | 0.0257 | 0.0382 | 0.0570 | 0.0758 | 45% |

Where a shell is narrow, a measurement sees its thermal σ² and the static variance of its lengths added together. By kind, and split at any gap of over 0.2 Å, these are:

| Pair | Contacts in the primitive cell | Mean length (Å) | Static variance (Å²) | Thermal σ² at 20 K (Å²) | At 300 K | Range of lengths (Å) | Range of σ² at 300 K |
| --- | --- | --- | --- | --- | --- | --- | --- |
| Co–Cl | 8 | 2.264 | 0.0007 | 0.0024 | 0.0041 | 2.245 to 2.315 | 0.0037 to 0.0051 |
| Rb–Cl | 18 | 3.473 | 0.0198 | 0.0114 | 0.0927 | 3.177 to 3.708 | 0.0194 to 0.3996 |
| Cs–Cl from 3.43 Å | 17 | 3.542 | 0.0092 | 0.0067 | 0.0411 | 3.433 to 3.723 | 0.0216 to 0.0663 |
| Cs–Cl from 4.31 Å | 3 | 4.393 | 0.0036 | 0.0114 | 0.1064 | 4.310 to 4.451 | 0.0825 to 0.1273 |
| Tl–Cl from 2.50 Å | 4 | 2.498 | 0.0000 | 0.0023 | 0.0054 | 2.497 to 2.498 | 0.0053 to 0.0055 |
| Tl–Cl from 2.78 Å | 2 | 2.783 | 0.0000 | 0.0043 | 0.0186 | 2.780 to 2.786 | 0.0185 to 0.0187 |
| Rb–Co from 3.81 Å | 1 | 3.808 | 0.0000 | 0.0049 | 0.0261 | 3.808 to 3.808 | 0.0261 to 0.0261 |
| Rb–Co from 4.27 Å | 5 | 4.389 | 0.0131 | 0.0076 | 0.0625 | 4.272 to 4.582 | 0.0448 to 0.0889 |
| Cs–Co from 3.87 Å | 1 | 3.867 | 0.0000 | 0.0042 | 0.0240 | 3.867 to 3.867 | 0.0240 to 0.0240 |
| Cs–Co from 4.38 Å | 2 | 4.385 | 0.0000 | 0.0054 | 0.0382 | 4.385 to 4.385 | 0.0382 to 0.0382 |

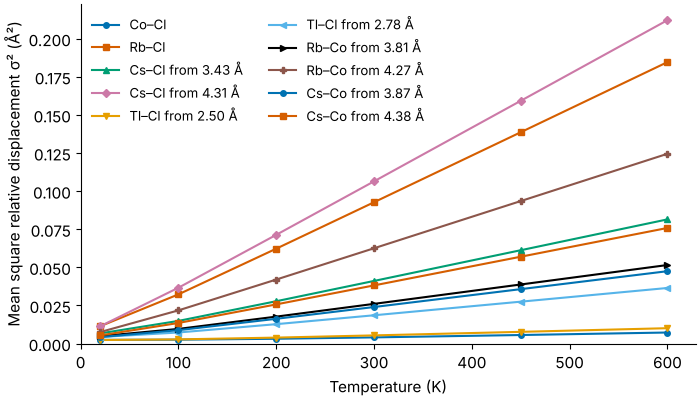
The mean σ² of each kind of near contact in S1484. A stiff bond has a small value that rises slowly.

#### Pair distribution

Every pair within 13.5 Å adds a Gaussian of variance σ² at its distance. With ρᵢⱼ(r) the pairs of two elements per Å and per atom, each counted from both of its atoms, ρ the atoms per Å³ and w an element's weight, G(r) = Σ wᵢ·wⱼ·ρᵢⱼ(r)/(⟨w⟩²·r) − 4πr·ρ. Here ρ = 1/31.161. For X-rays w is taken as the atomic number, and for neutrons it is the natural element's scattering length in pymatgen's table. At 300 K, in 1/Å²:

| r (Å) | X-rays | neutrons |
| --- | --- | --- |
| 1.20 | −0.48 | −0.48 |
| 1.30 | −0.52 | −0.52 |
| 1.40 | −0.56 | −0.56 |
| 1.50 | −0.60 | −0.60 |
| 1.60 | −0.65 | −0.64 |
| 1.70 | −0.69 | −0.69 |
| 1.80 | −0.73 | −0.73 |
| 1.90 | −0.77 | −0.77 |
| 2.00 | −0.81 | −0.80 |
| 2.10 | −0.79 | −0.81 |
| 2.20 | −0.15 | −0.36 |
| 2.30 | −0.04 | −0.28 |
| 2.40 | −0.25 | −0.38 |
| 2.50 | 0.37 | 0.15 |
| 2.60 | −0.41 | −0.50 |
| 2.70 | −0.73 | −0.78 |
| 2.80 | −0.69 | −0.74 |
| 2.90 | −0.69 | −0.72 |
| 3.00 | −0.62 | −0.61 |
| 3.10 | −0.40 | −0.30 |
| 3.20 | −0.06 | 0.20 |
| 3.30 | 0.35 | 0.89 |
| 3.40 | 0.72 | 1.73 |
| 3.50 | 0.87 | 2.45 |
| 3.60 | 0.72 | 2.62 |
| 3.70 | 0.39 | 2.14 |
| 3.80 | 0.07 | 1.31 |
| 3.90 | −0.08 | 0.49 |
| 4.00 | 0.00 | −0.08 |
| 4.10 | 0.32 | −0.38 |
| 4.20 | 0.71 | −0.49 |
| 4.30 | 0.93 | −0.54 |
| 4.40 | 0.86 | −0.61 |
| 4.50 | 0.51 | −0.72 |
| 4.60 | 0.06 | −0.84 |
| 4.70 | −0.35 | −0.93 |
| 4.80 | −0.62 | −0.93 |
| 4.90 | −0.72 | −0.81 |
| 5.00 | −0.70 | −0.69 |
| 5.10 | −0.62 | −0.71 |
| 5.20 | −0.49 | −0.72 |
| 5.30 | −0.32 | −0.65 |
| 5.40 | −0.17 | −0.51 |
| 5.50 | −0.08 | −0.33 |
| 5.60 | −0.01 | −0.12 |
| 5.70 | 0.11 | 0.09 |
| 5.80 | 0.30 | 0.32 |
| 5.90 | 0.48 | 0.55 |
| 6.00 | 0.53 | 0.72 |
| 6.10 | 0.42 | 0.79 |
| 6.20 | 0.21 | 0.74 |
| 6.30 | −0.04 | 0.59 |
| 6.40 | −0.27 | 0.39 |
| 6.50 | −0.42 | 0.20 |
| 6.60 | −0.44 | 0.10 |
| 6.70 | −0.32 | 0.11 |
| 6.80 | −0.07 | 0.22 |
| 6.90 | 0.22 | 0.38 |
| 7.00 | 0.49 | 0.51 |
| 7.10 | 0.66 | 0.54 |
| 7.20 | 0.62 | 0.42 |
| 7.30 | 0.39 | 0.15 |
| 7.40 | 0.07 | −0.15 |
| 7.50 | −0.21 | −0.40 |
| 7.60 | −0.43 | −0.55 |
| 7.70 | −0.61 | −0.62 |
| 7.80 | −0.78 | −0.62 |
| 7.90 | −0.90 | −0.59 |
| 8.00 | −0.94 | −0.55 |

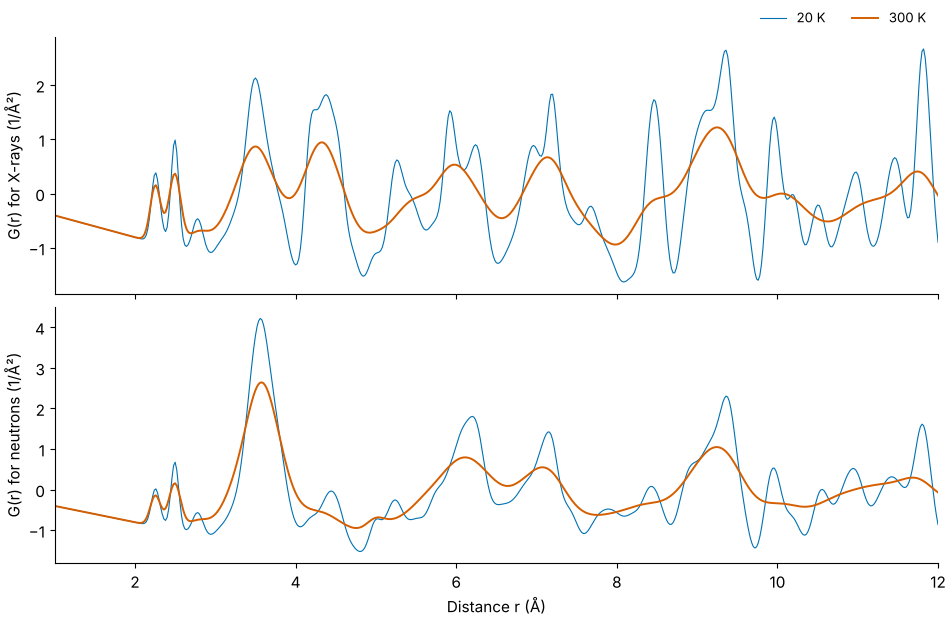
The reduced pair distribution function of S1484 at 20 and 300 K, weighted for X-rays and for neutrons. The peaks' widths come from harmonic vibration alone, with no instrument's blur.

#### Kinetic energies and isotopes

An atom's kinetic energy K is half of its share of every mode's energy, and its mean force constant is its mass times its mean square angular frequency. K exceeds the classical 3kT/2 by an amount that, when hot, goes as the force constant over the mass, so among one element's sites the stiffest draws the heavy isotopes most. Modes too soft to count elsewhere are given their classical energy here. For a nominal isotope one unit heavier than the element's mean mass m, whether or not it has one, ln β = (K/kT − 3/2)/(m + 1), to first order in the mass. For the first site below at 300 K that is (40.818/25.852 − 1.5)/(35.45 + 1) = 2.17×10⁻³. Between two phases at equilibrium the difference of their 1000 ln β is the vibrational part of the fractionation, per thousand. In the heaviest elements the nucleus's size matters more.

| Element | Atoms | Nearest neighbour (Å) | K at 20 K (meV) | K at 300 K | K at 600 K | Force constant (N/m) | 1000 ln β at 300 K | At 600 K |
| --- | --- | --- | --- | --- | --- | --- | --- | --- |
| Cl | 1 | 2.498 | 13.666 | 40.818 | 78.593 | 59 | 2.17 | 0.55 |
| Cl | 1 | 2.251 | 13.376 | 40.999 | 78.692 | 64 | 2.36 | 0.60 |
| Cl | 1 | 2.245 | 12.862 | 40.964 | 78.675 | 63 | 2.32 | 0.59 |
| Cl | 1 | 2.498 | 13.751 | 40.823 | 78.595 | 59 | 2.17 | 0.55 |
| Cl | 1 | 2.250 | 13.636 | 41.047 | 78.716 | 66 | 2.41 | 0.62 |
| Cl | 1 | 2.300 | 14.057 | 40.999 | 78.687 | 64 | 2.36 | 0.60 |
| Cl | 1 | 2.249 | 13.943 | 41.115 | 78.752 | 68 | 2.48 | 0.63 |
| Cl | 1 | 2.315 | 13.556 | 40.841 | 78.604 | 59 | 2.19 | 0.56 |
| Cl | 1 | 2.498 | 13.753 | 40.824 | 78.595 | 59 | 2.17 | 0.55 |
| Cl | 1 | 2.249 | 13.946 | 41.115 | 78.752 | 68 | 2.48 | 0.63 |
| Cl | 1 | 2.250 | 13.629 | 41.046 | 78.716 | 66 | 2.41 | 0.62 |
| Cl | 1 | 2.497 | 13.666 | 40.819 | 78.593 | 59 | 2.17 | 0.55 |
| Co | 1 | 2.245 | 17.288 | 42.253 | 79.340 | 168 | 2.24 | 0.58 |
| Co | 1 | 2.250 | 17.070 | 42.182 | 79.303 | 165 | 2.20 | 0.56 |
| Rb | 1 | 3.177 | 6.375 | 39.163 | 77.749 | 26 | 0.17 | 0.04 |
| Rb | 1 | 3.358 | 5.523 | 39.052 | 77.693 | 19 | 0.12 | 0.03 |
| Cs | 1 | 3.433 | 5.289 | 39.028 | 77.681 | 26 | 0.07 | 0.02 |
| Cs | 1 | 3.442 | 5.212 | 39.015 | 77.675 | 25 | 0.07 | 0.02 |
| Tl | 1 | 2.497 | 8.387 | 39.759 | 78.054 | 162 | 0.18 | 0.05 |
| Tl | 1 | 3.068 | 3.917 | 38.898 | 77.616 | 19 | 0.02 | 0.01 |

### Limits

As a test, six supercells were drawn from the harmonic phonons' own distribution of displacements, with zero-point motion. This is the rms force that the harmonic constants miss in them, as a share of the whole, at the first of 100, 300 and 600 K where it passes 40%. A large share need not shift an element's mean frequency much.

| T (K) | All atoms of S1484 | Cl | Co | Rb | Cs | Tl |
| --- | --- | --- | --- | --- | --- | --- |
| 100 | 40% | 41% | 24% | 76% | 34% | 32% |
| 300 | 84% | 83% | 37% | 97% | 61% | 48% |

The motion is harmonic, so the peaks are symmetric. These values have no error bar of their own. As relaxed in the potential, S1484 has only the symmetry P1 within the tolerance used, so tensors' entries that DFT's Cm forbids, and small differences between its equal sites, shouldn't be trusted. With the force constants interpolated between the supercell's own wave vectors, S1484 has imaginary modes down to 0.14i THz, which are left out of any sum that meets them. At q = (−1/4, −1/12, −1/12) in the conventional cell's reciprocal axes, interpolation gives 0.14i THz, and a supercell that holds that wave vector gives 0.22 THz. So that mode is an artefact of the interpolation. The potential has no spins, so magnetic order, its heat capacity and its coupling to the lattice are left out. In S1484 84% of the rms force at 300 K isn't harmonic, so its values at that temperature and above are rough. For Rb in S1484 76% of the rms force isn't harmonic at 100 K, so that element's motion is rough from there. No separate long-range electric term is added to the phonons, so the splitting of longitudinal from transverse optical modes is missing at Γ and rough near it.
